# Simulated properties of YbVPSe2NO13, polymorph F2

The nominal charges in YbVPSe2NO13 are Yb +3, V +5, P +5, Se +4, N +5 and O -2. A structure search gave the polymorphs and their orderings their names. “The learned potential” is the interatomic potential of that search. Our DFT code, like VASP, is a plane-wave DFT code. r²SCAN+EpsX is a hybrid whose share of exact exchange is set by the crystal's calculated ε∞. These logs supplement a report on the compound, whose other calculations supply the inputs that aren't derived here.

F2-1, one ordering of polymorph F2, as partly relaxed in r²SCAN+rVV10 with no U, in fractional coordinates:
P1; a 4.694, b 6.898, c 8.222, α 94.6, β 104.4, γ 102.8
Yb 0.690 0.321 0.112
V 0.365 0.857 0.671
P 0.866 0.665 0.863
Se 0.032 0.207 0.719
Se 0.923 0.866 0.212
N 0.263 0.351 0.367
O 0.023 0.380 0.394
O 0.884 0.465 0.921
O 0.115 0.033 0.587
O 0.701 0.637 0.197
O 0.390 0.773 0.493
O 0.245 0.306 0.207
O 0.009 0.707 0.718
O 0.533 0.677 0.809
O 0.491 0.358 0.477
O 0.285 0.203 0.898
O 0.706 0.054 0.763
O 0.044 0.839 0.015
O 0.677 0.006 0.154
Yb has 7 O at 2.19–2.55 Å; V has 5 O at 1.57–1.92 Å, not counting any longer bonds; P has 4 O at 1.51–1.58 Å; Se has 3 O at 1.65–1.85 Å; N has 3 O at 1.21–1.30 Å.
By those neighbours, the Yb polyhedra share corners with one another and form chains; no two V share an anion; no two P share an anion; no two Se share an anion; no two N share an anion. All the bonds between cations and anions together form sheets.

A calculation below may use another cell or other axes, or relax the structure again.

## Magnetism of YbVPSe2NO13, polymorph F2

These runs look for the magnetic ground state. They fix a Hubbard U, try several fillings of the open shells, and go on to compare spin orders where there are any to compare.

Starting structure, polymorph F2 (state F2-1), from a relaxation in r²SCAN+rVV10 that didn't meet its tolerances
atoms  volume (Å³ an atom)
19     13.098

Our DFT code, linear response in r²SCAN+U, polymorph F2, in a first state, with U in = Yb 4.0 eV, cell repeated 2×1×1
Crystal: 38 atoms, lattice volume = 497.741 Å³
Yb (atom 18 and its equivalents): n₀ = 12.9918, χ₀ = -0.0189 eV⁻¹, χ = -0.0186 eV⁻¹, U = 0.801 eV

Mean energy of the shell's filled levels (eV), polymorph F2, and the U at which r²SCAN+U meets HSE06: U in + (HSE06 − at U in) / (at U in + 1 − at U in)
element  measured from                      HSE06   at U in  at U in + 1  U (eV)
Yb       the mean of the filled O p levels  -0.749  -0.807   -1.403       3.9

Our DFT code, linear response in r²SCAN+U, polymorph F2, in the lowest state of the search below, with U in = Yb 3.9 eV, cell repeated 2×1×1
Crystal: 38 atoms, lattice volume = 497.741 Å³
Yb (atom 18 and its equivalents): n₀ = 12.9925, χ₀ = -0.0195 eV⁻¹, χ = -0.0192 eV⁻¹, U = 0.864 eV

Mean energy of the shell's filled levels (eV), polymorph F2, and the U at which r²SCAN+U meets HSE06: U in + (HSE06 − at U in) / (at U in + 1 − at U in)
element  measured from                      HSE06   at U in  at U in + 1  U (eV)
Yb       the mean of the filled O p levels  -0.749  -0.741   -1.347       3.91

U by element, polymorph F2. The U used comes from the state before the last search, as the mean over that element's sites, and the last column is how far it moves when recalculated in that search's lowest state
element  U used (eV)  from              change (eV)
Yb       3.9          matched to HSE06  0.01

Occupation-matrix control in r²SCAN+U, polymorph F2, Yb with 13 electrons: 11 of 11 starts converged (its two orbital bases give 11 distinct high-spin fillings), and the lowest 10 are listed.

start                                                                                     above lowest (eV an ion)  gap (eV)  moments (μB)
↑ x3 y3 z3 x(y2-z2) y(z2-x2) z(x2-y2) xyz, ↓ x3 z3 x(y2-z2) y(z2-x2) z(x2-y2) xyz         0.0000                    2.19      Yb +0.98
↑ z3 xz2 yz2 z(x2-y2) xyz x(x2-3y2) y(3x2-y2), ↓ z3 xz2 yz2 z(x2-y2) xyz x(x2-3y2)        0.0000                    2.19      Yb +0.98
↑ z3 xz2 yz2 z(x2-y2) xyz x(x2-3y2) y(3x2-y2), ↓ z3 xz2 yz2 z(x2-y2) xyz y(3x2-y2)        0.0000                    2.19      Yb +0.98
↑ z3 xz2 yz2 z(x2-y2) xyz x(x2-3y2) y(3x2-y2), ↓ z3 xz2 z(x2-y2) xyz x(x2-3y2) y(3x2-y2)  0.0000                    2.19      Yb +0.98
↑ x3 y3 z3 x(y2-z2) y(z2-x2) z(x2-y2) xyz, ↓ x3 y3 x(y2-z2) y(z2-x2) z(x2-y2) xyz         0.0000                    2.19      Yb +0.98
↑ x3 y3 z3 x(y2-z2) y(z2-x2) z(x2-y2) xyz, ↓ x3 y3 z3 x(y2-z2) y(z2-x2) xyz               0.0000                    2.19      Yb +0.98
↑ x3 y3 z3 x(y2-z2) y(z2-x2) z(x2-y2) xyz, ↓ x3 y3 z3 x(y2-z2) z(x2-y2) xyz               0.0764                    2.13      Yb +0.99
↑ z3 xz2 yz2 z(x2-y2) xyz x(x2-3y2) y(3x2-y2), ↓ z3 yz2 z(x2-y2) xyz x(x2-3y2) y(3x2-y2)  0.0824                    2.11      Yb +0.99
↑ x3 y3 z3 x(y2-z2) y(z2-x2) z(x2-y2) xyz, ↓ x3 y3 z3 y(z2-x2) z(x2-y2) xyz               0.0830                    2.11      Yb +0.99
↑ x3 y3 z3 x(y2-z2) y(z2-x2) z(x2-y2) xyz, ↓ x3 y3 z3 x(y2-z2) y(z2-x2) z(x2-y2)          0.0973                    2.08      Yb +0.99

The routes to the ground state at that U, polymorph F2. Each is named for its start, which the run is free to leave. The fillings tried have the nominal charge's count of electrons, or one within an electron of it. Where none of them beat the state that the search began with, an element's lowest filling is that state's
route                          E (eV)         gap (eV)  moments (μB)
lowest of all                  -36212.08532   2.19      Yb +0.98
each element's lowest filling  -36212.08532   2.188     Yb +0.98
Our code's search              -36212.08532   2.19      Yb +0.98
U-ramping                      not converged            none

Unlike fillings after relaxation of the cell and atoms in r²SCAN+U+D4, polymorph F2. The spin orders are calculated on filling 1
state      atoms  volume (Å³ an atom)  space group  E (eV)        gap (eV)  moments (μB)
filling 1  19     13.235               P1           -36213.45551  2.213     Yb +0.98
filling 2  19     13.235               P1           -36213.45551  2.213     Yb +0.98

The primitive cell to which the supercells and wavevectors below refer, and its spins, polymorph F2
a =   4.7076  -0.0002   0.0022  (Å; length 4.708)
b =  -1.5343   6.7256   0.0214  (Å; length 6.898)
c =  -2.0845  -1.1214   7.9377  (Å; length 8.283)
element  fractional position   moment (μB)
Yb       0.6882 0.3210 0.1113  +0.98

Collinear spin orders in r²SCAN+U, polymorph F2, with the occupation matrices held (which in tests changed such energies by up to about a third): the lowest 14 of 14, each against parallel spins in its own supercell (rows of the matrix on the primitive cell)
supercell    spins  above parallel (meV a primitive cell)  gap (eV)
100/020/001  ud     -0.011                                 2.23
100/012/004  uudd   -0.011                                 2.23
100/011/002  ud     -0.010                                 2.23
100/030/001  uud    -0.008                                 2.22
100/021/002  udud   -0.006                                 2.22
101/011/002  ud     -0.002                                 2.23
110/020/001  ud     -0.001                                 2.22
102/012/004  uudd   -0.001                                 2.23
100/010/002  ud     -0.000                                 2.21
120/040/001  uudd   0.004                                  2.22
101/021/002  uudd   0.004                                  2.22
101/010/002  ud     0.009                                  2.21
102/010/004  uudd   0.010                                  2.22
200/010/001  ud     0.010                                  2.21

The order that is called the lowest from here on, polymorph F2
uu in 100/010/002
It lies 0.011 meV a primitive cell above ud in 100/020/001, and is taken because a near-tie goes to the earlier supercell in a fixed list, and to parallel spins.

Heisenberg fit, E = −Σ J s·s′ over pairs of unit spins within 9.03 Å, polymorph F2: 14 orders, rms energy 0.007 meV, rms miss of an order that is left out 0.001 meV
pair   distance (Å)  pairs a cell  J (meV)  error (meV)
Yb–Yb  4.71–4.71     1             0.005    0.000
Yb–Yb  6.90–6.90     1             -0.005   0.000
Yb–Yb  7.44–7.44     1             0.000    0.000
Yb–Yb  8.28–8.28     1             -0.000   0.000
Yb–Yb  8.44–8.44     1             0.000    0.000

Our DFT code, HSE06, polymorph F2, the lowest order, run in supercell 100/010/002
Crystal: 38 atoms, lattice volume = 502.929 Å³
Magnetization: 2.0000 μB (158.0000 up, 156.0000 down)
Absolute magnetization: 2.0580 μB (∫|ρ↑−ρ↓|, with the PAW one-centre terms)
E sigma→0 (E₀):  -72313.132551 eV

Our DFT code, HSE06, polymorph F2, a rival (ud in 100/010/002), run in supercell 100/010/002
Crystal: 38 atoms, lattice volume = 502.929 Å³
Magnetization: 0.0000 μB (157.0000 up, 157.0000 down)
Absolute magnetization: 2.0581 μB (∫|ρ↑−ρ↓|, with the PAW one-centre terms)
E sigma→0 (E₀):  -72313.132551 eV

That rival above the lowest order, polymorph F2. It is the closest among the orders that fit one supercell with the lowest, kept their moments before the hybrid and differ from it in the fitted pairs' alignments. The hybrid's difference is rounded to a hundredth of a meV
functional  meV a primitive cell
r²SCAN+U    -0.000
HSE06       0.000
other orders that lie below that rival in r²SCAN+U and weren't run in HSE06: 8, the nearest within 0.001 meV of the lowest

No Monte Carlo for polymorph F2, as the fit doesn't determine the couplings: the orders' rms energy is under a tenth of a meV
range of the orders' energies, a spin, over k_B (K): 0.249

The lowest order after its own relaxation in r²SCAN+U+D4, polymorph F2. A supercell has its own k-mesh, so this energy doesn't compare with the primitive cell's
state         atoms  volume (Å³ an atom)  space group  E (eV)        gap (eV)  moments (μB)
lowest order  38     13.235               P1           -72426.91104  2.224     Yb +0.98,+0.98



Our DFT code, the run with spin–orbit coupling, polymorph F2. Fully relativistic potentials give this energy a zero of its own.
r²SCAN+U gives a shell that isn't half full too little orbital moment, in an f shell by several times, so its orbital and total moments here are unreliable
Magnetization: |M| = 1.8358 μB,  M = (+1.8358, +0.0021, -0.0005) μB
E sigma→0 (E₀):  -72360.408154 eV
--- Hubbard shell moments (per corrected site; Tr N in electrons; μ in μ_B) ---
  shell 0 (Yb): Tr N=12.9908  μ_S=(+0.8856, +0.0007, +0.0000)  μ_L=(+0.6150, +0.0010, -0.0005)  μ=(+1.5006, +0.0017, -0.0005)
  shell 1 (Yb): Tr N=12.9908  μ_S=(+0.8856, +0.0007, +0.0000)  μ_L=(+0.6150, +0.0010, -0.0005)  μ=(+1.5006, +0.0017, -0.0005)

Our DFT code, high-frequency dielectric tensor by linear response in HSE06, polymorph F2, and the hybrid's share of exact exchange
  3.394   -0.006    0.015
 -0.006    3.060    0.016
  0.015    0.016    3.060
3 / trace = 3 / 9.514 = 0.315
Our DFT code warned that the k-mesh looks too coarse for this response.

On the structure relaxed in r2SCAN+EpsX+D4, polymorph F2 (38 atoms, P1, 13.065 Å³ an atom). The gaps are between the points of a coarse k-mesh, and so are upper limits
method and order              E (eV)        gap (eV)  net moment (μB)  moments (μB)
r2SCAN+EpsX+D4, lowest order  -72391.77352  5.421     2.0              Yb +0.99,+0.99
HSE06+D4, lowest order        -72318.85346  3.857     2.0              Yb +0.98,+0.98

The lowest order's own cell after that relaxation, and its moments over 0.3 μB, polymorph F2
a =   4.6748   0.0018  -0.0041  (Å; length 4.675)
b =  -1.5209   6.6809   0.0204  (Å; length 6.852)
c =   0.5126  -2.2352  15.8875  (Å; length 16.052)
element  fractional position   moment (μB)
Yb       0.6299 0.3200 0.0548  +0.99
Yb       0.1299 0.3200 0.5548  +0.99

### Limits

An order is the lowest only among the collinear ones that were tried, and on the one state of the open shells that they started from. Any temperature is for classical spins with fitted couplings. For an open f shell that isn't half filled, those leave out the shell's large anisotropy, and the temperature is no prediction.

## Charges and bonding of YbVPSe2NO13 in polymorph F2

Values are for ordering F2-1 (P1) alone. It stands for 100% of this polymorph's weight at 300 K, which includes any orderings that have no DFT of their own.

Bader's analysis divides space at the surfaces across which the electron density has no gradient, so that each nucleus has a basin. The basins were found in the density of all electrons, rebuilt from the projector-augmented waves, with the weights of Yu and Trinkle in critic2. The smooth valence density was then added up in them, since a grid can't resolve the cusps at the nuclei.

The cell has 19 atoms, and these vectors in Å, which fix the axes x, y and z and all fractional coordinates: a₁ = (4.6941, 0.0020, 0.0105); a₂ = (-1.5268, 6.7265, 0.0005); a₃ = (-2.0649, -1.1439, 7.8759). The density is that of r²SCAN+rVV10 in VASP at 600 eV, on a 5×4×3 mesh of k-points, and is tabulated on a grid of 72×100×120 points. A Hubbard U − J of 5.1 eV on the f shell of Yb is added, as calculated in VASP for this composition, chosen within the range tried to match HSE06's moment, and the structure is kept as it was relaxed, without a U and with the relaxation's own spins. The spins are parallel, as in the relaxation, which need not be the lowest order.

```
       N       E                     dE             d eps       ncg     rms          rms(c)
DAV:   1    -0.203739862489E+03   -0.20374E+03   -0.93080E-04 20106   0.277E-01    0.520E-01
DAV:   2    -0.203739861340E+03    0.11493E-05   -0.31083E-05 10358   0.858E-02    0.464E-01
DAV:   3    -0.203739862160E+03   -0.82010E-06   -0.23227E-05  9792   0.303E-01    0.198E-01
DAV:   4    -0.203739870219E+03   -0.80589E-05   -0.20344E-05  8112   0.170E-01    0.940E-02
DAV:   5    -0.203739857170E+03    0.13049E-04   -0.23230E-05  8912   0.165E-01
   1 F= -.20373986E+03 E0= -.20373986E+03  d E =-.105277E-15  mag=     1.0000
```

This is critic2's table, with the atoms in order of atomic number. Volumes are in bohr³, each of 0.14818 Å³. The last column has the valence electrons in each basin, and the columns cp, ncp and mult, which label the sites, aren't used. Nor are Pop and Lap, the sums of the whole density and its Laplacian, which the cusps spoil.

```
* Integrated atomic properties
# Integrable properties 1 to 4
# Id   cp   ncp   Name  Z   mult     Volume            Pop             Lap          electrons
  1    1    1      N    7   --   3.62105193E+01  6.11743575E+00  2.74543464E-01  4.02398435E+00
  2    2    2      O    8   --   8.89005151E+01  8.58853964E+00  7.94032482E-02  6.59366511E+00
  3    3    3      O    8   --   1.01021710E+02  9.44462368E+00 -2.20450644E-01  7.48125329E+00
  4    4    4      O    8   --   9.57039083E+01  9.04674967E+00  6.81966791E-02  7.06354881E+00
  5    5    5      O    8   --   1.13031220E+02  9.09701031E+00  1.77208101E-01  7.12200208E+00
  6    6    6      O    8   --   1.14250131E+02  8.69496099E+00  1.24449394E-01  6.67515286E+00
  7    7    7      O    8   --   8.71562709E+01  8.69919729E+00  1.00848069E+00  6.70817951E+00
  8    8    8      O    8   --   9.89602762E+01  9.38662085E+00 -2.74266231E-01  7.39561509E+00
  9    9    9      O    8   --   9.85853063E+01  9.38422574E+00  3.66883775E-02  7.39866985E+00
  10   10   10     O    8   --   1.03486487E+02  8.48486509E+00 -4.45016358E-01  6.48852532E+00
  11   11   11     O    8   --   9.48703541E+01  9.11718848E+00 -1.95222032E-02  7.12958239E+00
  12   12   12     O    8   --   9.04089401E+01  8.99526750E+00  2.57446363E-02  7.03184610E+00
  13   13   13     O    8   --   9.33467707E+01  9.34855918E+00 -7.64431682E-02  7.30560631E+00
  14   14   14     O    8   --   1.11105074E+02  9.10792203E+00 -2.14712305E+00  7.13168025E+00
  15   15   15     P    15  --   2.00525477E+01  1.08188714E+01  3.83119868E-01  1.25296476E+00
  16   16   16     V    23  --   4.91724039E+01  1.97489413E+01  5.06961980E-02  1.07124270E+01
  17   17   17     Se   34  --   9.59704183E+01  3.04818998E+01  3.15414145E-01  3.87010687E+00
  18   18   18     Se   34  --   1.02077194E+02  3.03396368E+01 -5.87984510E-02  3.91989895E+00
  19   19   19     Yb   70  --   8.51525137E+01  6.45573280E+01  6.97675304E-01  2.16952900E+01
------------------------------------------------------------------------------------------------
  Sum                            1.67946256E+03  2.79459844E+02 -5.11113374E-12  1.36999999E+02
```

critic2 took 2.6 s, reading the grids included, with 16 threads (AMD EPYC).

The basins hold 137.000 of the cell's 137 valence electrons, and fill 248.87 of its 248.87 Å³. An atom's charge is the valence count that the calculation gives it, less the electrons N in its basin. Its radius is that of a sphere of the basin's volume.

The moments are sums of VASP's spin density in soft-edged spheres round the atoms, as large as can be without overlapping (radii Yb 0.99 Å). They miss the spin between the spheres, so they can lie below VASP's projected moments.

| Site | Atoms | Fractional position | Valence | N | Charge (e) | Volume (Å³) | Radius (Å) | Moment in a sphere (μB) |
| --- | --- | --- | --- | --- | --- | --- | --- | --- |
| Yb | 1 | 0.690 0.321 0.112 | 24 | 21.695 | +2.305 | 12.62 | 1.44 | +0.99 |
| V | 1 | 0.365 0.857 0.671 | 13 | 10.712 | +2.288 | 7.29 | 1.20 | 0.00 |
| P | 1 | 0.866 0.665 0.863 | 5 | 1.253 | +3.747 | 2.97 | 0.89 | 0.00 |
| Se1 | 1 | 0.032 0.207 0.719 | 6 | 3.870 | +2.130 | 14.22 | 1.50 | 0.00 |
| Se2 | 1 | 0.923 0.866 0.212 | 6 | 3.920 | +2.080 | 15.13 | 1.53 | 0.00 |
| N | 1 | 0.263 0.351 0.367 | 5 | 4.024 | +0.976 | 5.37 | 1.09 | 0.00 |
| O1 | 1 | 0.023 0.380 0.394 | 6 | 6.594 | -0.594 | 13.17 | 1.47 | 0.00 |
| O2 | 1 | 0.884 0.465 0.921 | 6 | 7.481 | -1.481 | 14.97 | 1.53 | 0.00 |
| O3 | 1 | 0.115 0.033 0.587 | 6 | 7.064 | -1.064 | 14.18 | 1.50 | 0.00 |
| O4 | 1 | 0.701 0.637 0.197 | 6 | 7.122 | -1.122 | 16.75 | 1.59 | 0.00 |
| O5 | 1 | 0.390 0.773 0.493 | 6 | 6.675 | -0.675 | 16.93 | 1.59 | 0.00 |
| O6 | 1 | 0.245 0.306 0.207 | 6 | 6.708 | -0.708 | 12.92 | 1.46 | 0.00 |
| O7 | 1 | 0.009 0.707 0.718 | 6 | 7.396 | -1.396 | 14.66 | 1.52 | 0.00 |
| O8 | 1 | 0.533 0.677 0.809 | 6 | 7.399 | -1.399 | 14.61 | 1.52 | 0.00 |
| O9 | 1 | 0.491 0.358 0.477 | 6 | 6.489 | -0.489 | 15.34 | 1.54 | 0.00 |
| O10 | 1 | 0.285 0.203 0.898 | 6 | 7.130 | -1.130 | 14.06 | 1.50 | 0.00 |
| O11 | 1 | 0.706 0.054 0.763 | 6 | 7.032 | -1.032 | 13.40 | 1.47 | 0.00 |
| O12 | 1 | 0.044 0.839 0.015 | 6 | 7.306 | -1.306 | 13.83 | 1.49 | 0.00 |
| O13 | 1 | 0.677 0.006 0.154 | 6 | 7.132 | -1.132 | 16.46 | 1.58 | 0.00 |

For an error bar the charges were found again in r²SCAN+U with lighter settings: 500 eV, a 2×2×2 mesh, a grid of 60×90×100 points and no rVV10.

```
* Integrated atomic properties
# Integrable properties 1 to 4
# Id   cp   ncp   Name  Z   mult     Volume            Pop             Lap          electrons
  1    1    1      N    7   --   3.60391410E+01  5.97981058E+00 -3.34852714E-01  4.00539103E+00
  2    2    2      O    8   --   8.88522524E+01  8.54748616E+00  9.63069939E-01  6.59895909E+00
  3    3    3      O    8   --   1.01321959E+02  9.63098489E+00  1.21515680E+00  7.47860683E+00
  4    4    4      O    8   --   9.57083457E+01  9.18612420E+00  1.12024008E+00  7.06310584E+00
  5    5    5      O    8   --   1.13411553E+02  9.09719141E+00  1.49592386E-01  7.12404959E+00
  6    6    6      O    8   --   1.14192761E+02  8.60164336E+00 -4.20583858E-01  6.67010166E+00
  7    7    7      O    8   --   8.69410392E+01  8.66975976E+00  1.08401030E-01  6.70919805E+00
  8    8    8      O    8   --   9.86868749E+01  9.35038653E+00  5.81638258E-01  7.38963193E+00
  9    9    9      O    8   --   9.84269204E+01  9.70613860E+00  7.52511698E-01  7.39331156E+00
  10   10   10     O    8   --   1.03476631E+02  8.43674208E+00 -5.56537930E-01  6.49944006E+00
  11   11   11     O    8   --   9.45822147E+01  9.19380718E+00  2.21908850E-01  7.12573658E+00
  12   12   12     O    8   --   9.03904345E+01  9.02304935E+00 -4.88153560E-01  7.02909886E+00
  13   13   13     O    8   --   9.31758148E+01  9.23052647E+00  2.09986375E+00  7.30121627E+00
  14   14   14     O    8   --   1.11334521E+02  9.06404551E+00  7.83818947E-01  7.13244290E+00
  15   15   15     P    15  --   2.02904555E+01  1.16240151E+01 -3.00046299E+00  1.26876161E+00
  16   16   16     V    23  --   4.93638134E+01  2.67845789E+01 -8.57995335E-01  1.07227141E+01
  17   17   17     Se   34  --   9.61165297E+01  3.18740913E+01 -8.37648931E-01  3.87415708E+00
  18   18   18     Se   34  --   1.01899588E+02  3.16892515E+01 -5.81725235E-02  3.92006010E+00
  19   19   19     Yb   70  --   8.52517108E+01  6.48807313E+01 -1.44179390E+00  2.16940161E+01
------------------------------------------------------------------------------------------------
  Sum                            1.67946256E+03  2.90570364E+02 -1.88005167E-12  1.36999999E+02
```

critic2 took 1.0 s, reading the grids included, with 16 threads (AMD EPYC).

Then they were found with those settings in the hybrid HSE06, with no U.

```
       N       E                     dE             d eps       ncg     rms          rms(c)
DAV:   1    -0.165070917392E+03   -0.16507E+03   -0.22390E+00  4416   0.249E+01    0.120E+01
DAV:   2    -0.165067356542E+03    0.35609E-02   -0.51793E-01  4714   0.928E+00    0.138E+01
DAV:   3    -0.165081395025E+03   -0.14038E-01   -0.11879E-01  4960   0.434E+00    0.113E+01
DAV:   4    -0.165077023465E+03    0.43716E-02   -0.39702E-02  4642   0.232E+00    0.893E+00
DAV:   5    -0.165078345206E+03   -0.13217E-02   -0.12416E-02  3970   0.125E+00    0.670E+00
DAV:   6    -0.165077651256E+03    0.69395E-03   -0.64892E-03  2940   0.938E-01    0.539E+00
DAV:   7    -0.165077460978E+03    0.19028E-03   -0.18033E-03  2230   0.643E-01    0.402E+00
DAV:   8    -0.165077279635E+03    0.18134E-03   -0.91850E-04  1710   0.499E-01    0.314E+00
DAV:   9    -0.165077214890E+03    0.64745E-04   -0.64410E-04  1534   0.383E-01    0.235E+00
DAV:  10    -0.165077184839E+03    0.30051E-04   -0.33615E-04  1362   0.370E-01    0.178E+00
DAV:  11    -0.165077181965E+03    0.28746E-05   -0.33597E-04  1426   0.308E-01    0.135E+00
DAV:  12    -0.165077192164E+03   -0.10199E-04   -0.27068E-04  1322   0.319E-01    0.102E+00
DAV:  13    -0.165077210510E+03   -0.18346E-04   -0.26717E-04  1314   0.269E-01    0.775E-01
DAV:  14    -0.165077228566E+03   -0.18056E-04   -0.20819E-04  1314   0.289E-01
   1 F= -.16507723E+03 E0= -.16507723E+03  d E =-.640926E-45  mag=     1.0000
```

```
* Integrated atomic properties
# Integrable properties 1 to 4
# Id   cp   ncp   Name  Z   mult     Volume            Pop             Lap          electrons
  1    1    1      N    7   --   3.57255076E+01  5.96912062E+00 -3.62509844E-01  3.99488368E+00
  2    2    2      O    8   --   8.90787145E+01  8.55692256E+00  8.74709642E-01  6.60842981E+00
  3    3    3      O    8   --   1.01394919E+02  9.63749378E+00  1.12807066E+00  7.48500955E+00
  4    4    4      O    8   --   9.61023478E+01  9.21426426E+00  1.33300392E+00  7.09073582E+00
  5    5    5      O    8   --   1.13905309E+02  9.11635638E+00  1.69370617E-01  7.14284363E+00
  6    6    6      O    8   --   1.14189920E+02  8.60512263E+00 -2.08999858E-01  6.67498694E+00
  7    7    7      O    8   --   8.71319593E+01  8.67873059E+00  1.14174681E-01  6.71801043E+00
  8    8    8      O    8   --   9.86974363E+01  9.36054015E+00  5.62138238E-01  7.39954569E+00
  9    9    9      O    8   --   9.85351486E+01  9.71529331E+00  6.18497146E-01  7.40240798E+00
  10   10   10     O    8   --   1.03807190E+02  8.43996607E+00 -4.05274808E-01  6.50271971E+00
  11   11   11     O    8   --   9.49023497E+01  9.21328289E+00  2.03670568E-01  7.14471675E+00
  12   12   12     O    8   --   9.07632192E+01  9.05143292E+00 -3.29256392E-01  7.05699420E+00
  13   13   13     O    8   --   9.33605410E+01  9.24107262E+00  1.87693828E+00  7.31120623E+00
  14   14   14     O    8   --   1.11749567E+02  9.08292638E+00  7.26244367E-01  7.15101571E+00
  15   15   15     P    15  --   2.03294977E+01  1.16349765E+01 -2.93212308E+00  1.27952213E+00
  16   16   16     V    23  --   4.89760771E+01  2.67201830E+01 -1.30124162E+00  1.06569707E+01
  17   17   17     Se   34  --   9.51423120E+01  3.18322779E+01 -7.07981377E-01  3.83320555E+00
  18   18   18     Se   34  --   1.00766307E+02  3.16481862E+01 -3.85240229E-02  3.87961982E+00
  19   19   19     Yb   70  --   8.49042374E+01  6.48530256E+01 -1.32090711E+00  2.16671750E+01
------------------------------------------------------------------------------------------------
  Sum                            1.67946256E+03  2.90571174E+02 -2.86948243E-12  1.36999999E+02
```

The error bar is the root of the sum of the squares of the two changes in each element's mean. It covers the settings and the choice between these two functionals, and not the choice of how to divide space.

| Element | First run (e) | Lighter settings (e) | HSE06 (e) | ± |
| --- | --- | --- | --- | --- |
| Yb | +2.305 | +2.306 | +2.333 | 0.027 |
| V | +2.288 | +2.277 | +2.343 | 0.067 |
| P | +3.747 | +3.731 | +3.720 | 0.019 |
| Se | +2.105 | +2.103 | +2.144 | 0.041 |
| N | +0.976 | +0.995 | +1.005 | 0.021 |
| O | -1.040 | -1.040 | -1.053 | 0.013 |

Hirshfeld's rule divides space otherwise. It shares the density at each point among the atoms in proportion to their free, neutral densities, and usually gives smaller charges. Here it was applied to the smooth valence density of the first run.

```
* Integrated atomic properties
# Integrable properties 1 to 4
# Id   cp   ncp   Name  Z   mult     Volume            Pop             Lap          electrons
  1    1    1      N    7   --   5.67316924E+01  6.81471336E+00  2.02454024E+00  4.72755380E+00
  2    2    2      O    8   --   7.00131048E+01  8.17042309E+00 -1.38198704E+00  6.17414156E+00
  3    3    3      O    8   --   6.10554293E+01  8.29025535E+00 -2.45906440E+00  6.31793735E+00
  4    4    4      O    8   --   6.43314543E+01  8.25124592E+00 -2.02595426E+00  6.25499113E+00
  5    5    5      O    8   --   7.23424650E+01  8.29293220E+00 -1.94091920E+00  6.30168432E+00
  6    6    6      O    8   --   8.20820157E+01  8.25324237E+00 -1.12643580E+00  6.23496358E+00
  7    7    7      O    8   --   6.31725874E+01  8.18915241E+00 -1.67021670E+00  6.19770791E+00
  8    8    8      O    8   --   6.15584075E+01  8.24947863E+00 -2.44763067E+00  6.25038144E+00
  9    9    9      O    8   --   6.13453095E+01  8.25550815E+00 -2.43561242E+00  6.26226009E+00
  10   10   10     O    8   --   8.11199426E+01  8.12877435E+00 -1.15793069E+00  6.12985273E+00
  11   11   11     O    8   --   6.21953401E+01  8.28618903E+00 -2.02815395E+00  6.28206565E+00
  12   12   12     O    8   --   5.96011443E+01  8.21061151E+00 -2.08707076E+00  6.23700510E+00
  13   13   13     O    8   --   6.14598732E+01  8.24306394E+00 -2.51416429E+00  6.18355575E+00
  14   14   14     O    8   --   7.10265867E+01  8.29965962E+00 -1.93401212E+00  6.30748911E+00
  15   15   15     P    15  --   1.06259207E+02  1.40971302E+01  6.19034496E+00  4.56812891E+00
  16   16   16     V    23  --   1.46551101E+02  2.14990634E+01  4.90874432E+00  1.24489036E+01
  17   17   17     Se   34  --   1.46560298E+02  3.19844466E+01  3.55027700E+00  5.42329763E+00
  18   18   18     Se   34  --   1.59096894E+02  3.18224946E+01  3.42562083E+00  5.45239723E+00
  19   19   19     Yb   70  --   1.92959707E+02  6.61214588E+01  5.10962494E+00  2.32456820E+01
------------------------------------------------------------------------------------------------
  Sum                            1.67946256E+03  2.79459844E+02 -2.37481146E-11  1.36999999E+02
```

critic2 took 4.2 s, reading the grids included, with 16 threads (AMD EPYC).

| Element | Valence | Mean N | Hirshfeld charge (e) | Bader charge (e) |
| --- | --- | --- | --- | --- |
| Yb | 24 | 23.246 | +0.754 | +2.305 |
| V | 13 | 12.449 | +0.551 | +2.288 |
| P | 5 | 4.568 | +0.432 | +3.747 |
| Se | 6 | 5.438 | +0.562 | +2.105 |
| N | 5 | 4.728 | +0.272 | +0.976 |
| O | 6 | 6.241 | -0.241 | -1.040 |

The nominal charges are oxidation states that were assumed with the composition, and not calculated, so they need not be this structure's. Against them the mean Bader charges are Yb +2.30 for +3 (77%), V +2.29 for +5 (46%), P +3.75 for +5 (75%), Se +2.10 for +4 (53%), N +0.98 for +5 (20%) and O -1.04 for -2 (52%).

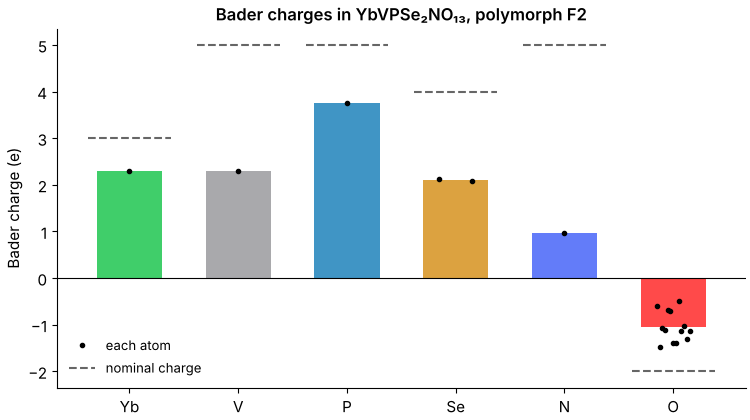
The Bader charge of each atom (dots) and each element's mean (bars), with the assumed nominal charges (dashed).

Neighbours are pairs with no third atom in the sphere that they span, and within 1.2 times either atom's nearest distance, with each distance scaled by the two covalent radii. A contact with under a fifth of the density of the densest one between the same elements is left out, as is one whose line dips twice. Along each pair's straight line the density of all electrons was interpolated, and its least value found. That lies close to the bond critical point of an unbent bond. It is low where closed shells touch, and higher where electrons are shared. Its place divides the distance into two radii.

| Pair | Distance (Å) | In the cell | Least density (e/Å³) | First radius (Å) | Second radius (Å) |
| --- | --- | --- | --- | --- | --- |
| N–O9 | 1.207 | 1 | 3.657 | 0.57 | 0.64 |
| N–O1 | 1.254 | 1 | 3.278 | 0.60 | 0.65 |
| N–O6 | 1.301 | 1 | 2.921 | 0.61 | 0.69 |
| P–O2 | 1.515 | 1 | 1.584 | 0.62 | 0.89 |
| P–O7 | 1.523 | 1 | 1.531 | 0.62 | 0.90 |
| P–O8 | 1.533 | 1 | 1.523 | 0.61 | 0.92 |
| P–O12 | 1.578 | 1 | 1.363 | 0.63 | 0.95 |
| Se1–O10 | 1.653 | 1 | 1.574 | 0.79 | 0.86 |
| Se2–O4 | 1.666 | 1 | 1.534 | 0.80 | 0.87 |
| Se2–O13 | 1.668 | 1 | 1.529 | 0.80 | 0.87 |
| Se1–O3 | 1.725 | 1 | 1.361 | 0.83 | 0.90 |
| Se1–O11 | 1.790 | 1 | 1.167 | 0.86 | 0.93 |
| Se2–O12 | 1.852 | 1 | 1.024 | 0.89 | 0.96 |
| V–O5 | 1.567 | 1 | 2.058 | 0.81 | 0.75 |
| V–O11 | 1.803 | 1 | 1.008 | 0.92 | 0.88 |
| V–O7 | 1.911 | 1 | 0.750 | 0.96 | 0.96 |
| V–O8 | 1.919 | 1 | 0.758 | 0.96 | 0.96 |
| V–O3 | 1.919 | 1 | 0.765 | 0.96 | 0.96 |
| Yb–O10 | 2.190 | 1 | 0.468 | 1.16 | 1.03 |
| Yb–O2 | 2.200 | 1 | 0.487 | 1.14 | 1.06 |
| Yb–O13 | 2.213 | 1 | 0.465 | 1.17 | 1.04 |
| Yb–O4 | 2.220 | 1 | 0.450 | 1.15 | 1.07 |
| Yb–O6 | 2.389 | 1 | 0.306 | 1.24 | 1.15 |
| Yb–O1 | 2.395 | 1 | 0.321 | 1.22 | 1.17 |
| Yb–O6 | 2.554 | 1 | 0.212 | 1.30 | 1.25 |

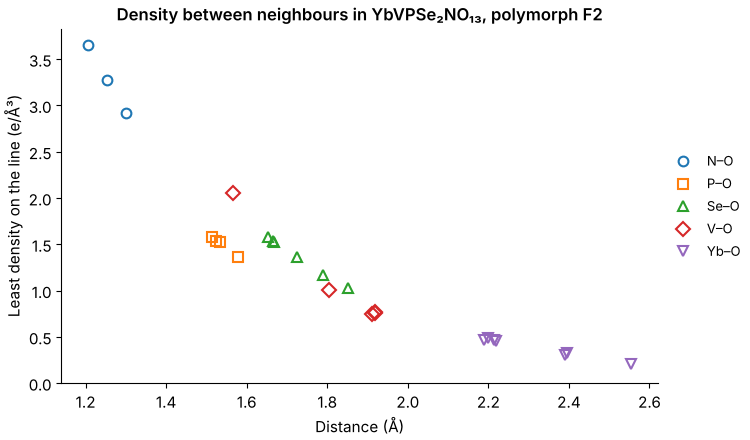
The least electron density on the straight line between each pair of neighbours, against their distance.

This is the density in e/Å³ along the densest contact of each pair of elements, against the share of the way from the first atom to the second.

| Share | N–O, 1.21 Å | P–O, 1.51 Å | Se–O, 1.65 Å | V–O, 1.57 Å | Yb–O, 2.20 Å |
| --- | --- | --- | --- | --- | --- |
| 0.15 | 16.3 | 45.1 | 81.1 | 28.5 | 60 |
| 0.20 | 6.71 | 17.8 | 36.6 | 13.7 | 17 |
| 0.25 | 4.67 | 6.85 | 14.3 | 10.5 | 7.37 |
| 0.30 | 4.14 | 3 | 5.82 | 7.49 | 3.89 |
| 0.35 | 3.9 | 1.83 | 2.86 | 4.97 | 2.09 |
| 0.40 | 3.74 | 1.58 | 1.88 | 3.33 | 1.12 |
| 0.45 | 3.66 | 1.66 | 1.6 | 2.44 | 0.666 |
| 0.50 | 3.68 | 1.88 | 1.59 | 2.09 | 0.502 |
| 0.55 | 3.8 | 2.21 | 1.75 | 2.11 | 0.508 |
| 0.60 | 4.04 | 2.66 | 2.05 | 2.43 | 0.658 |
| 0.65 | 4.39 | 3.26 | 2.52 | 3.01 | 0.98 |
| 0.70 | 4.86 | 4.04 | 3.21 | 3.89 | 1.56 |
| 0.75 | 5.48 | 5.01 | 4.13 | 5.04 | 2.51 |
| 0.80 | 7.07 | 6.16 | 5.25 | 6.4 | 4 |
| 0.85 | 15.1 | 8.92 | 7.18 | 8.9 | 6.01 |

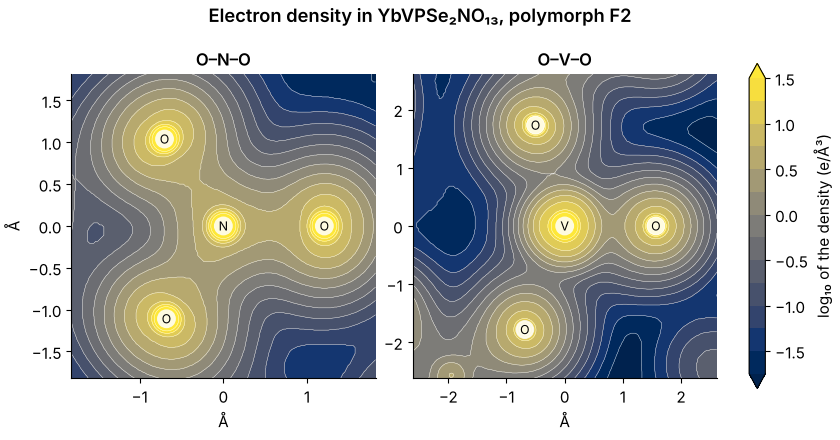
The density of all electrons in planes through O–N–O and O–V–O, with contours a quarter of a decade apart. Atoms within 0.35 Å of a plane are labelled.

The electron localisation function, ELF, is near 1 where electrons pair, 0.5 in a uniform gas, and near 0 between closed shells. It was found from the smooth valence orbitals, as the mean of the two spins', on a grid of 28×42×50 points, so it is only qualitative near a nucleus, and means nothing inside the cores. These are its values along the same lines.

| Share | N–O | P–O | Se–O | V–O | Yb–O |
| --- | --- | --- | --- | --- | --- |
| 0.25 | 0.58 | 0.30 | 0.60 | 0.70 | 0.83 |
| 0.30 | 0.72 | 0.52 | 0.65 | 0.69 | 0.77 |
| 0.35 | 0.81 | 0.69 | 0.70 | 0.61 | 0.61 |
| 0.40 | 0.84 | 0.79 | 0.73 | 0.48 | 0.39 |
| 0.45 | 0.86 | 0.83 | 0.75 | 0.38 | 0.20 |
| 0.50 | 0.84 | 0.84 | 0.77 | 0.37 | 0.12 |
| 0.55 | 0.81 | 0.85 | 0.78 | 0.48 | 0.21 |
| 0.60 | 0.74 | 0.84 | 0.79 | 0.64 | 0.49 |
| 0.65 | 0.65 | 0.82 | 0.78 | 0.75 | 0.75 |
| 0.70 | 0.54 | 0.76 | 0.74 | 0.77 | 0.85 |
| 0.75 | 0.42 | 0.66 | 0.66 | 0.71 | 0.85 |

| Pair | Mean ELF where the density is least |
| --- | --- |
| N–O | 0.86 |
| P–O | 0.80 |
| Se–O | 0.73 |
| V–O | 0.26 |
| Yb–O | 0.11 |

Its maxima above 0.6 that lie over 0.45 Å from every nucleus mark bonding pairs, lone pairs, or the closed outer shell of an anion or a cation. One this close to a heavy atom can lie inside its core. In a void with almost no density the function is unreliable. Those over 0.5 Å beyond the nearest atom's covalent radius aren't listed. This is the highest beside each site.

| Nearest site | ELF | Fractional position | Distance (Å) | Next nearest | Its distance (Å) |
| --- | --- | --- | --- | --- | --- |
| Se1 | 0.99 | 0.000 0.310 0.680 | 0.83 | O3 | 2.22 |
| Se2 | 0.99 | 0.071 0.905 0.280 | 0.76 | O12 | 2.16 |
| O9 | 0.92 | 0.464 0.381 0.540 | 0.58 | N | 1.47 |
| O1 | 0.92 | 0.036 0.405 0.460 | 0.54 | N | 1.55 |
| O6 | 0.91 | 0.107 0.310 0.160 | 0.67 | N | 1.65 |
| O12 | 0.89 | 0.179 0.857 0.040 | 0.59 | P | 1.95 |
| O3 | 0.89 | 0.036 0.024 0.520 | 0.58 | Se1 | 1.99 |
| O13 | 0.88 | 0.571 0.952 0.100 | 0.60 | Se2 | 1.92 |
| O11 | 0.88 | 0.714 0.071 0.840 | 0.63 | V | 2.07 |
| O8 | 0.88 | 0.429 0.619 0.820 | 0.59 | P | 1.94 |
| O5 | 0.88 | 0.429 0.738 0.440 | 0.57 | V | 2.12 |
| O4 | 0.88 | 0.571 0.643 0.160 | 0.62 | Se2 | 1.92 |
| O10 | 0.88 | 0.286 0.119 0.900 | 0.58 | Se1 | 1.89 |
| O7 | 0.87 | 0.929 0.738 0.660 | 0.61 | P | 1.85 |
| O2 | 0.87 | 0.000 0.452 0.960 | 0.59 | P | 1.88 |
| Yb | 0.86 | 0.643 0.262 0.060 | 0.53 | O10 | 1.80 |
| N | 0.86 | 0.250 0.333 0.300 | 0.54 | O6 | 0.77 |
| V | 0.82 | 0.357 0.905 0.720 | 0.52 | O11 | 1.67 |

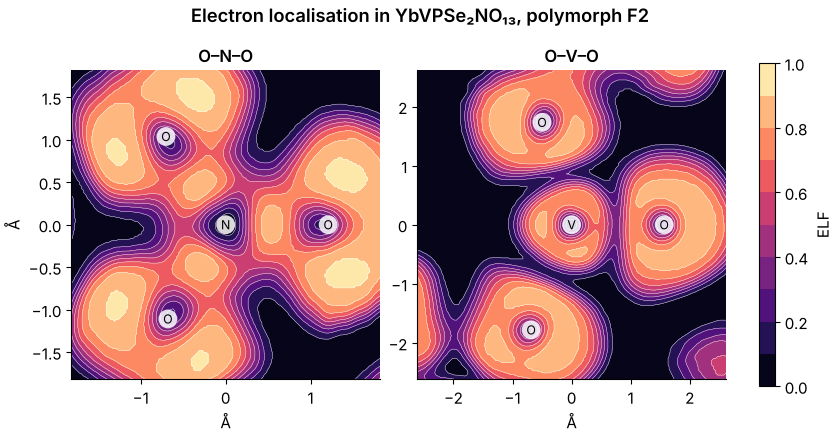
The electron localisation function of the valence electrons in planes through O–N–O and O–V–O. Atoms within 0.35 Å of a plane are labelled, and values inside their cores mean nothing. Any specks or ragged edges where the density is low are numerical noise.

VASP averages an electron's electrostatic energy in the smooth density over a small sphere round each nucleus. Between atoms of one element, a lower energy tends to bind the core electrons more tightly. It isn't a core level, which also feels exchange and correlation, and the true shape of the atom's own shells inside its sphere. So calculated core levels can split by more or less. These are VASP's values in eV, with the atoms in order of atomic number.

```
 average (electrostatic) potential at core
       1-129.9631       2-122.2406       3-120.8149       4-121.4240       5-120.9190
       6-121.8325       7-122.3544       8-121.1599       9-121.0259      10-122.2955
      11-121.0164      12-121.7046      13-121.7081      14-120.8780      15-136.4666
      16-105.4670      17 -62.3674      18 -62.1660      19 -78.3491
```

| Site | Energy at the core (eV) | Below the element's mean (eV) | Madelung potential of the Bader charges (V) | Of the nominal charges (V) |
| --- | --- | --- | --- | --- |
| Yb | -78.349 | 0.00 | -22.01 | -32.89 |
| V | -105.467 | 0.00 | -25.60 | -52.71 |
| P | -136.467 | 0.00 | -42.73 | -58.54 |
| Se1 | -62.367 | +0.10 | -22.91 | -42.23 |
| Se2 | -62.166 | -0.10 | -22.88 | -42.78 |
| N | -129.963 | 0.00 | -15.72 | -65.25 |
| O1 | -122.241 | +0.75 | +8.65 | +35.71 |
| O2 | -120.815 | -0.68 | +23.01 | +29.05 |
| O3 | -121.424 | -0.07 | +14.46 | +29.78 |
| O4 | -120.919 | -0.57 | +13.72 | +23.06 |
| O5 | -121.832 | +0.34 | +9.52 | +26.96 |
| O6 | -122.354 | +0.86 | +9.45 | +33.08 |
| O7 | -121.160 | -0.33 | +22.08 | +33.16 |
| O8 | -121.026 | -0.46 | +22.22 | +32.90 |
| O9 | -122.296 | +0.81 | +6.83 | +36.37 |
| O10 | -121.016 | -0.47 | +13.18 | +22.01 |
| O11 | -121.705 | +0.21 | +13.83 | +28.17 |
| O12 | -121.708 | +0.22 | +19.92 | +29.21 |
| O13 | -120.878 | -0.61 | +13.18 | +22.74 |

The Madelung potentials are Ewald sums over point charges at the other nuclei. A higher one binds electrons more tightly, but it leaves out the atom's own charge and the shapes of its neighbours, so it need not follow small shifts. Their energy, E = ½ Σ qV, is -15.78 eV per atom with the Bader charges and -54.88 with the nominal ones.

## Thermal expansion and heat capacity of polymorph F2

The phonons here are calculated in the learned interatomic potential that was used for the structure search.

A harmonic crystal doesn't expand. A real one does because its frequencies change with strain, so that straining it can lower the phonons' free energy at the cost of some elastic energy. Two routes are taken. The first expands to first order about the static structure, which gives every direction. The second finds the least of the free energy over several volumes, which also gives the bulk modulus against temperature, but it keeps the static shape of the cell at each volume. Neither includes the change of frequency that the phonons' own amplitudes bring.

Polymorph F2's values are those of ordering F2-1 (P1, 19 atoms) alone. It stands for 100% of the weight at 300 K, which is its own and that of any other orderings that weren't calculated and are assigned to it. It is periodic, so disorder among the sites isn't included.

### Polymorph F2

The ordering (P1, 19 atoms) was taken from DFT and relaxed again in the learned potential, since phonons need a structure at rest in the forces that are used. Its volume went from 13.098 to 13.187 Å³ per atom, a change of 0.7%, and the furthest that an atom moved within the cell was 0.071 Å. The conventional cell is then a = 4.705, b = 6.868 and c = 8.299 Å, with α = 94.4°, β = 104.5° and γ = 102.9°.

The force constants come from moving each of the 19 atoms of the primitive cell by ±0.02 Å along three axes, in a supercell of 3116 atoms whose shortest repeat is 36.5 Å. On a mesh of 14×8×8 wave vectors, which avoids Γ, the frequencies reach 48.05 THz and average 13.97 THz. As interpolated, the lowest is imaginary, at 0.47i THz, and the 0.01% of the modes that are imaginary or under 0.1 THz are left out of every sum.

The softest interpolated modes were calculated again in supercells that hold their wave vectors, which are given in the conventional cell's reciprocal axes.

| q | Atoms in the supercell | Lowest mode as interpolated (THz) | Calculated directly (THz) |
| --- | --- | --- | --- |
| (−1/24, −1/12, 1/12) | 456 | 0.54i | 0.35 |

The mesh's modes are spread as follows, per atom of the crystal. Each mode is divided among the elements by their shares of its kinetic energy.

| Frequency (THz) | All | N | O | P | V | Se | Yb |
| --- | --- | --- | --- | --- | --- | --- | --- |
| 0.00 to 1.60 | 0.1009 | 0.0014 | 0.0341 | 0.0046 | 0.0047 | 0.0305 | 0.0256 |
| 1.60 to 3.20 | 0.2822 | 0.0089 | 0.1315 | 0.0082 | 0.0180 | 0.0616 | 0.0541 |
| 3.20 to 4.81 | 0.3198 | 0.0096 | 0.1920 | 0.0044 | 0.0164 | 0.0594 | 0.0379 |
| 4.81 to 6.41 | 0.2909 | 0.0095 | 0.1964 | 0.0074 | 0.0213 | 0.0334 | 0.0229 |
| 6.41 to 8.01 | 0.2156 | 0.0055 | 0.1741 | 0.0073 | 0.0041 | 0.0156 | 0.0090 |
| 8.01 to 9.61 | 0.2555 | 0.0014 | 0.2029 | 0.0122 | 0.0076 | 0.0266 | 0.0048 |
| 9.61 to 11.21 | 0.1560 | 0.0001 | 0.1090 | 0.0064 | 0.0199 | 0.0191 | 0.0014 |
| 11.21 to 12.82 | 0.1356 | 0.0000 | 0.1057 | 0.0031 | 0.0128 | 0.0132 | 0.0007 |
| 12.82 to 14.42 | 0.1382 | 0.0001 | 0.1029 | 0.0030 | 0.0153 | 0.0163 | 0.0007 |
| 14.42 to 16.02 | 0.0992 | 0.0000 | 0.0823 | 0.0038 | 0.0080 | 0.0049 | 0.0002 |
| 16.02 to 17.62 | 0.0587 | 0.0000 | 0.0413 | 0.0116 | 0.0046 | 0.0010 | 0.0003 |
| 17.62 to 19.22 | 0.0684 | 0.0000 | 0.0479 | 0.0135 | 0.0032 | 0.0037 | 0.0000 |
| 19.22 to 20.83 | 0.0625 | 0.0000 | 0.0480 | 0.0088 | 0.0033 | 0.0023 | 0.0000 |
| 20.83 to 22.43 | 0.0797 | 0.0026 | 0.0721 | 0.0013 | 0.0020 | 0.0016 | 0.0000 |
| 22.43 to 24.03 | 0.1053 | 0.0043 | 0.0925 | 0.0014 | 0.0012 | 0.0059 | 0.0000 |
| 24.03 to 25.63 | 0.1276 | 0.0396 | 0.0721 | 0.0073 | 0.0003 | 0.0083 | 0.0000 |
| 25.63 to 27.23 | 0.0303 | 0.0002 | 0.0250 | 0.0011 | 0.0003 | 0.0038 | 0.0000 |
| 27.23 to 28.84 | 0.0937 | 0.0002 | 0.0802 | 0.0055 | 0.0007 | 0.0071 | 0.0001 |
| 28.84 to 30.44 | 0.0115 | 0.0000 | 0.0094 | 0.0014 | 0.0001 | 0.0006 | 0.0000 |
| 30.44 to 32.04 | 0.1587 | 0.0042 | 0.1302 | 0.0107 | 0.0133 | 0.0003 | 0.0000 |
| 32.04 to 33.64 | 0.0518 | 0.0000 | 0.0361 | 0.0150 | 0.0005 | 0.0002 | 0.0000 |
| 33.64 to 35.24 | 0.0498 | 0.0001 | 0.0305 | 0.0188 | 0.0002 | 0.0002 | 0.0000 |
| 35.24 to 36.85 | 0.0028 | 0.0000 | 0.0017 | 0.0011 | 0.0000 | 0.0000 | 0.0000 |
| 38.45 to 40.05 | 0.0479 | 0.0316 | 0.0162 | 0.0001 | 0.0000 | 0.0000 | 0.0000 |
| 40.05 to 41.65 | 0.0047 | 0.0031 | 0.0016 | 0.0000 | 0.0000 | 0.0000 | 0.0000 |
| 46.46 to 48.06 | 0.0526 | 0.0355 | 0.0170 | 0.0000 | 0.0000 | 0.0000 | 0.0000 |

#### Heat capacity and entropy

With x = hν/kT, a mode adds k·x²eˣ/(eˣ − 1)² to the heat capacity, k[x/(eˣ − 1) − ln(1 − e⁻ˣ)] to the entropy, and hν/2 + kT ln(1 − e⁻ˣ) to the free energy. These are averaged over the mesh, and given per atom. The mean square frequency is 318.32 THz², which corresponds to a Debye temperature of (h/k)·√(5⟨ν²⟩/3) = 1105 K.

| T (K) | Free energy (meV) | Energy (meV) | Entropy (k) | Cv (k) | Cv (J/(g K)) |
| --- | --- | --- | --- | --- | --- |
| 0 | 86.68 | 86.68 | 0.0000 | 0.0000 | 0.0000 |
| 30 | 86.60 | 86.84 | 0.0924 | 0.1973 | 0.0491 |
| 40 | 86.49 | 87.06 | 0.1653 | 0.3164 | 0.0787 |
| 50 | 86.32 | 87.39 | 0.2489 | 0.4371 | 0.1088 |
| 75 | 85.53 | 88.64 | 0.4808 | 0.7199 | 0.1791 |
| 100 | 84.24 | 90.46 | 0.7222 | 0.9630 | 0.2396 |
| 125 | 82.43 | 92.76 | 0.9598 | 1.1683 | 0.2907 |
| 150 | 80.11 | 95.47 | 1.1886 | 1.3429 | 0.3341 |
| 200 | 74.05 | 101.90 | 1.6156 | 1.6268 | 0.4048 |
| 250 | 66.24 | 109.41 | 2.0036 | 1.8512 | 0.4606 |
| 300 | 56.84 | 117.79 | 2.3578 | 2.0331 | 0.5059 |
| 350 | 45.97 | 126.88 | 2.6827 | 2.1814 | 0.5428 |
| 400 | 33.76 | 136.55 | 2.9822 | 2.3026 | 0.5729 |
| 450 | 20.30 | 146.69 | 3.2593 | 2.4019 | 0.5976 |
| 500 | 5.70 | 157.22 | 3.5167 | 2.4834 | 0.6179 |
| 600 | −26.65 | 179.19 | 3.9811 | 2.6067 | 0.6486 |
| 700 | −62.76 | 202.04 | 4.3898 | 2.6929 | 0.6700 |
| 800 | −102.18 | 225.53 | 4.7536 | 2.7547 | 0.6854 |
| 900 | −144.58 | 249.47 | 5.0808 | 2.8002 | 0.6967 |
| 1000 | −189.66 | 273.75 | 5.3777 | 2.8344 | 0.7053 |

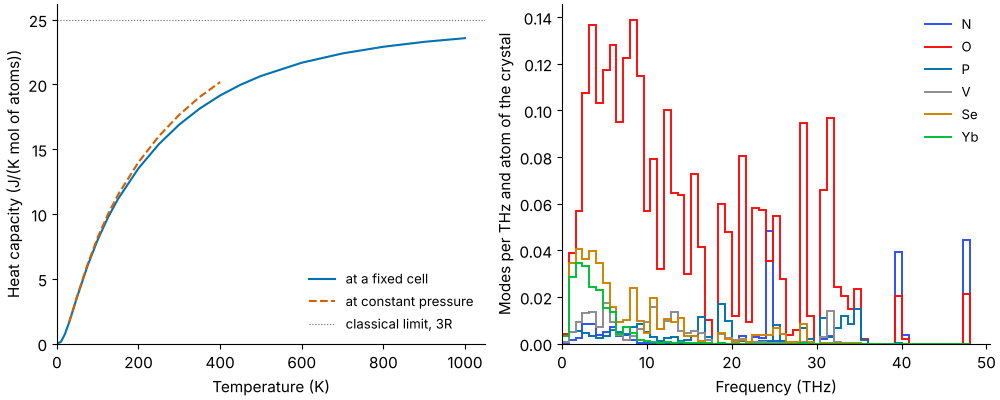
The lattice's heat capacity in F2 (left), and the density of the phonons from which it comes, divided among the elements by their shares of each mode's kinetic energy (right). The curve at constant pressure ends before the strain from warming passes 1.7% in the mean or 3% in one direction.

#### Stiffness

The cell was strained by ±0.6% in each of the six Voigt directions, with shears as engineering strains, and its atoms were relaxed each time. x, y and z are the Cartesian axes in which the conventional cell's unit vectors are a = (1.000, 0.000, 0.001), b = (−0.223, 0.975, 0.001), c = (−0.251, −0.137, 0.958). Stresses are in GPa, and positive in tension.

| Strain | xx | yy | zz | yz | xz | xy | Energy (meV/atom) | Largest shift (Å) |
| --- | --- | --- | --- | --- | --- | --- | --- | --- |
| +xx | 0.510 | 0.167 | 0.075 | −0.041 | 0.019 | 0.032 | 0.127 | 0.026 |
| −xx | −0.518 | −0.176 | −0.069 | 0.047 | −0.026 | −0.035 | 0.127 | 0.025 |
| +yy | 0.171 | 0.629 | 0.102 | −0.022 | 0.010 | −0.047 | 0.156 | 0.022 |
| −yy | −0.187 | −0.623 | −0.106 | 0.018 | −0.026 | 0.058 | 0.155 | 0.030 |
| +zz | 0.074 | 0.103 | 0.257 | −0.035 | 0.015 | 0.008 | 0.065 | 0.019 |
| −zz | −0.070 | −0.109 | −0.273 | 0.043 | −0.023 | −0.012 | 0.067 | 0.018 |
| +yz | −0.042 | −0.024 | −0.036 | 0.090 | −0.024 | 0.005 | 0.022 | 0.018 |
| −yz | 0.044 | 0.024 | 0.042 | −0.092 | 0.020 | −0.007 | 0.023 | 0.016 |
| +xz | 0.025 | 0.012 | 0.020 | −0.020 | 0.081 | −0.002 | 0.021 | 0.018 |
| −xz | −0.020 | −0.011 | −0.019 | 0.023 | −0.087 | 0.000 | 0.021 | 0.017 |
| +xy | 0.034 | −0.048 | 0.010 | 0.006 | −0.001 | 0.171 | 0.043 | 0.013 |
| −xy | −0.032 | 0.048 | −0.009 | −0.005 | 0.000 | −0.174 | 0.043 | 0.012 |

Each column of the stiffness is the difference between two such stresses over 0.012. So C₁₁ = (0.510 − (−0.518))/0.012 = 85.7 GPa. Making the matrix symmetric and giving it the relaxed structure's symmetry changes no entry by more than 0.7 GPa.

| C (GPa) | xx | yy | zz | yz | xz | xy |
| --- | --- | --- | --- | --- | --- | --- |
| xx | 85.7 | 29.2 | 12.0 | −7.2 | 3.7 | 5.5 |
| yy | 29.2 | 104.3 | 17.5 | −3.6 | 2.5 | −8.4 |
| zz | 12.0 | 17.5 | 44.2 | −6.5 | 3.2 | 1.6 |
| yz | −7.2 | −3.6 | −6.5 | 15.1 | −3.6 | 0.9 |
| xz | 3.7 | 2.5 | 3.2 | −3.6 | 14.0 | −0.1 |
| xy | 5.5 | −8.4 | 1.6 | 0.9 | −0.1 | 28.7 |

Its least eigenvalue is 10.7 GPa, so it resists every strain. Its inverse is the compliance S, and one over the sum of S's upper left nine entries is the static bulk modulus under even pressure, 29.5 GPa.

#### Grüneisen parameters

The force constants were calculated again in each of the twelve strained cells. A mode with eigenvector e and angular frequency ω then has γᵢ = −⟨e|∂D/∂εᵢ|e⟩/(2ω²) = −∂ln ω/∂εᵢ, where D is the dynamical matrix, and its volume parameter is the mean of γ along x, y and z. The optical modes at Γ are these. Modes within 0.005 THz share their mean. No separate long-range electric term is added to the phonons, so the splitting of longitudinal from transverse optical modes is missing at Γ and rough near it.

| Mode | THz | Mostly | γ xx | γ yy | γ zz | γ volume |
| --- | --- | --- | --- | --- | --- | --- |
| 4 | 1.54 | Se 37% | −5.36 | −1.64 | −4.96 | −3.99 |
| 5 | 2.03 | O 33% | −5.64 | −1.52 | −6.10 | −4.42 |
| 6 | 2.55 | O 70% | 9.63 | −9.13 | −2.00 | −0.50 |
| 7 | 2.67 | O 50% | 3.36 | −2.99 | −0.01 | 0.12 |
| 8 | 3.26 | O 49% | 2.53 | −0.51 | 0.21 | 0.74 |
| 9 | 3.47 | O 67% | −0.22 | −0.07 | −1.43 | −0.57 |
| 10 | 3.54 | O 53% | 1.63 | 1.41 | 1.82 | 1.62 |
| 11 | 3.80 | O 68% | 2.45 | −0.37 | 0.98 | 1.02 |
| 12 | 3.97 | O 78% | 0.49 | 0.69 | 1.30 | 0.82 |
| 13 | 4.29 | O 73% | 3.17 | 1.77 | 0.28 | 1.74 |
| 14 | 4.87 | O 60% | 2.16 | 0.96 | 0.28 | 1.13 |
| 15 | 5.05 | O 52% | 1.44 | 0.64 | 0.62 | 0.90 |
| 16 | 5.23 | O 64% | 1.28 | 0.54 | 0.96 | 0.93 |
| 17 | 5.51 | O 76% | 1.47 | 0.52 | 0.32 | 0.77 |
| 18 | 6.00 | O 65% | 0.59 | 2.10 | 1.02 | 1.24 |
| 19 | 6.07 | O 83% | 0.96 | 0.98 | 0.93 | 0.96 |
| 20 | 6.24 | O 79% | 1.00 | 0.28 | 0.44 | 0.58 |
| 21 | 6.71 | O 66% | −0.04 | 0.77 | 0.19 | 0.31 |
| 22 | 7.46 | O 85% | 1.57 | 1.17 | 0.65 | 1.13 |
| 23 | 7.81 | O 85% | 0.06 | 0.48 | 0.03 | 0.19 |
| 24 | 8.03 | O 75% | 0.65 | 0.50 | 0.35 | 0.50 |
| 25 | 8.48 | O 84% | 1.01 | 1.44 | 0.52 | 0.99 |
| 26 | 8.73 | O 74% | 0.29 | 0.77 | 0.47 | 0.51 |
| 27 | 9.14 | O 89% | 0.93 | 0.15 | 0.51 | 0.53 |
| 28 | 9.42 | O 75% | 1.33 | 0.16 | 0.28 | 0.59 |
| 29 | 9.88 | O 77% | 0.25 | 0.48 | 0.06 | 0.26 |
| 30 | 10.64 | O 57% | 0.60 | 0.12 | −0.11 | 0.21 |
| 31 | 11.27 | O 53% | 0.42 | 0.34 | 0.18 | 0.31 |
| 32 | 12.08 | O 80% | 0.64 | 0.15 | 0.02 | 0.27 |
| 33 | 12.33 | O 88% | 0.66 | 0.36 | −0.05 | 0.32 |
| 34 | 12.91 | O 81% | 0.25 | 0.49 | −0.04 | 0.24 |
| 35 | 13.10 | O 71% | 0.81 | 0.60 | 0.12 | 0.51 |
| 36 | 13.73 | O 85% | 0.12 | 0.98 | 0.14 | 0.41 |
| 37 | 14.73 | O 70% | 0.50 | 0.74 | 0.25 | 0.50 |
| 38 | 15.69 | O 88% | 0.16 | 0.07 | 0.11 | 0.11 |
| 39 | 16.78 | O 70% | 0.45 | 0.27 | 0.10 | 0.27 |
| 40 | 18.51 | O 79% | 0.12 | 0.53 | 0.11 | 0.25 |
| 41 | 18.97 | O 69% | 0.47 | 0.30 | 0.14 | 0.31 |
| 42 | 19.43 | O 76% | −0.02 | −0.04 | 0.07 | 0.00 |
| 43 | 21.62 | O 95% | 0.07 | 0.04 | 0.07 | 0.06 |
| 44 | 23.20 | O 92% | 0.32 | 0.11 | 0.15 | 0.19 |
| 45 | 23.49 | O 85% | −0.01 | 0.14 | −0.07 | 0.02 |
| 46 | 24.35 | N 60% | −0.05 | 0.18 | 0.03 | 0.05 |
| 47 | 24.77 | O 69% | 0.12 | 0.64 | 0.01 | 0.26 |
| 48 | 25.55 | O 78% | 0.24 | 0.61 | 0.10 | 0.32 |
| 49 | 28.03 | O 88% | 0.08 | 0.18 | 0.26 | 0.17 |
| 50 | 28.56 | O 83% | 0.14 | 0.51 | 0.04 | 0.23 |
| 51 | 30.70 | O 63% | 0.12 | 0.09 | −0.02 | 0.06 |
| 52 | 31.38 | O 90% | −0.06 | 0.03 | 0.25 | 0.07 |
| 53 | 31.62 | O 76% | 0.11 | 0.05 | −0.03 | 0.04 |
| 54 | 31.96 | O 87% | 0.01 | 0.23 | 0.05 | 0.10 |
| 55 | 34.34 | O 60% | 0.13 | 0.21 | −0.02 | 0.11 |
| 56 | 39.75 | N 67% | 0.10 | 0.37 | 0.20 | 0.22 |
| 57 | 47.35 | N 68% | 0.33 | 0.01 | −0.03 | 0.10 |

Over the whole mesh, with the branches numbered by frequency at each wave vector:

| Branch | Range (THz) | Mean γ | Its standard deviation | Heat capacity at 300 K (k) | Mostly |
| --- | --- | --- | --- | --- | --- |
| 1 | 0.47i to 1.50 | −0.04 | 1.42 | 0.993 | O 35% |
| 2 | 0.21 to 1.86 | −3.17 | 3.64 | 0.995 | Yb 33% |
| 3 | 0.55 to 2.21 | −0.18 | 1.65 | 0.993 | O 35% |
| 4 | 1.54 to 2.68 | −0.47 | 1.66 | 0.990 | O 39% |
| 5 | 1.89 to 2.91 | −1.04 | 1.54 | 0.987 | O 46% |
| 6 | 2.38 to 3.14 | 0.27 | 0.66 | 0.983 | O 56% |
| 7 | 2.67 to 3.30 | 0.75 | 0.47 | 0.981 | O 55% |
| 8 | 2.96 to 3.51 | 0.74 | 0.55 | 0.978 | O 59% |
| 9 | 3.23 to 3.78 | 0.75 | 0.43 | 0.974 | O 60% |
| 10 | 3.46 to 3.97 | 0.79 | 0.27 | 0.971 | O 61% |
| 11 | 3.74 to 4.22 | 0.75 | 0.24 | 0.967 | O 60% |
| 12 | 3.98 to 4.39 | 1.02 | 0.21 | 0.963 | O 59% |
| 13 | 4.16 to 4.76 | 1.04 | 0.26 | 0.958 | O 59% |
| 14 | 4.53 to 5.06 | 1.27 | 0.27 | 0.952 | O 66% |
| 15 | 4.93 to 5.34 | 0.90 | 0.25 | 0.946 | O 59% |
| 16 | 5.16 to 5.57 | 0.76 | 0.24 | 0.940 | O 66% |
| 17 | 5.52 to 5.97 | 0.88 | 0.21 | 0.932 | O 64% |
| 18 | 5.79 to 6.34 | 0.97 | 0.20 | 0.925 | O 74% |
| 19 | 6.07 to 6.60 | 0.70 | 0.15 | 0.919 | O 74% |
| 20 | 6.24 to 7.14 | 0.63 | 0.13 | 0.910 | O 80% |
| 21 | 6.57 to 7.47 | 0.50 | 0.14 | 0.902 | O 80% |
| 22 | 7.20 to 7.67 | 0.84 | 0.22 | 0.888 | O 84% |
| 23 | 7.71 to 8.03 | 0.59 | 0.18 | 0.878 | O 80% |
| 24 | 8.02 to 8.27 | 0.35 | 0.14 | 0.870 | O 74% |
| 25 | 8.30 to 8.54 | 0.67 | 0.22 | 0.862 | O 81% |
| 26 | 8.50 to 9.07 | 0.46 | 0.08 | 0.851 | O 80% |
| 27 | 8.92 to 9.32 | 0.45 | 0.05 | 0.839 | O 84% |
| 28 | 9.36 to 9.89 | 0.36 | 0.15 | 0.827 | O 78% |
| 29 | 9.79 to 10.28 | 0.39 | 0.07 | 0.810 | O 75% |
| 30 | 10.45 to 11.25 | 0.22 | 0.09 | 0.789 | O 65% |
| 31 | 10.82 to 11.58 | 0.32 | 0.07 | 0.775 | O 67% |
| 32 | 11.48 to 12.33 | 0.36 | 0.04 | 0.745 | O 74% |
| 33 | 12.34 to 12.58 | 0.30 | 0.07 | 0.725 | O 85% |
| 34 | 12.72 to 12.93 | 0.27 | 0.08 | 0.712 | O 79% |
| 35 | 13.09 to 13.81 | 0.37 | 0.07 | 0.688 | O 67% |
| 36 | 13.72 to 14.13 | 0.49 | 0.04 | 0.675 | O 80% |
| 37 | 14.74 to 15.35 | 0.47 | 0.06 | 0.626 | O 79% |
| 38 | 15.57 to 16.27 | 0.20 | 0.07 | 0.603 | O 86% |
| 39 | 16.72 to 16.89 | 0.26 | 0.01 | 0.566 | O 69% |
| 40 | 18.53 to 18.90 | 0.21 | 0.02 | 0.497 | O 69% |
| 41 | 18.99 to 19.96 | 0.09 | 0.08 | 0.471 | O 76% |
| 42 | 19.45 to 21.49 | 0.15 | 0.08 | 0.431 | O 82% |
| 43 | 21.51 to 21.82 | 0.10 | 0.09 | 0.402 | O 92% |
| 44 | 22.52 to 23.22 | 0.07 | 0.12 | 0.359 | O 89% |
| 45 | 23.23 to 24.02 | 0.13 | 0.06 | 0.347 | O 87% |
| 46 | 24.36 to 24.50 | 0.02 | 0.01 | 0.319 | N 71% |
| 47 | 24.57 to 25.58 | 0.32 | 0.03 | 0.305 | O 76% |
| 48 | 25.27 to 27.00 | 0.31 | 0.04 | 0.285 | O 81% |
| 49 | 27.97 to 28.46 | 0.19 | 0.01 | 0.230 | O 88% |
| 50 | 28.42 to 29.42 | 0.24 | 0.01 | 0.218 | O 82% |
| 51 | 30.71 to 31.34 | 0.04 | 0.02 | 0.175 | O 79% |
| 52 | 31.18 to 31.53 | 0.05 | 0.01 | 0.170 | O 90% |
| 53 | 31.48 to 31.93 | 0.04 | 0.01 | 0.164 | O 77% |
| 54 | 31.98 to 33.48 | 0.14 | 0.03 | 0.147 | O 70% |
| 55 | 34.25 to 35.68 | 0.07 | 0.03 | 0.121 | O 61% |
| 56 | 39.72 to 40.36 | 0.19 | 0.02 | 0.069 | N 66% |
| 57 | 47.33 to 48.05 | 0.12 | 0.01 | 0.028 | N 68% |

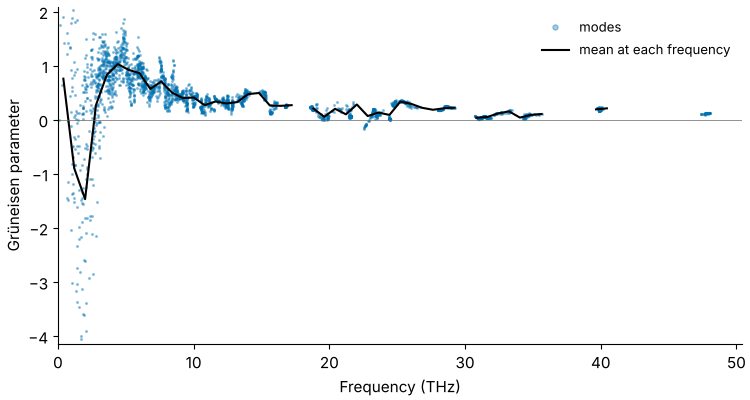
The volume Grüneisen parameters of 2,500 modes of F2 picked at random from the mesh, of which 26 lie outside the plot. A positive one softens as the crystal swells. Modes with a negative one hold 9.1% of the heat capacity at 300 K.

#### Expansion to first order

Warming at a fixed cell builds up a thermal pressure, positive in compression, whose slope with temperature is Σ c·γᵢ/V over the modes, where c is a mode's heat capacity. Letting the cell yield turns that into α = S·Σ c·γ/V. At 300 K, Cv = 2.0331 k per atom and V = 13.187 Å³ per atom, so Cv/V = 2.1286 MPa/K.

| Direction | γ, weighted by heat capacity | Thermal pressure's slope (MPa/K) | α (10⁻⁶/K) |
| --- | --- | --- | --- |
| xx | 0.854 | 1.817 | 21.16 |
| yy | 0.178 | 0.379 | −3.02 |
| zz | 0.030 | 0.064 | −6.13 |
| yz | 0.067 | 0.143 | 50.71 |
| xz | 0.889 | 1.893 | 144.34 |
| xy | 0.052 | 0.111 | −1.58 |

The first three add up to a volume coefficient of 12.0×10⁻⁶/K, and the shears are engineering strains. The tensor's principal values are −71.9, 0.1, 83.8×10⁻⁶/K. Zero-point motion alone swells the static cell by 0.58% in volume. The heat capacity at constant pressure adds T·V·α·C·α, which is 0.0909 k per atom at 300 K.

| T (K) | γ = αBV/Cv | α along a (10⁻⁶/K) | along b | along c | α volume | Volume over the static one (%) | Cp (J/(K mol of atoms)) |
| --- | --- | --- | --- | --- | --- | --- | --- |
| 30 | −0.996 | 2.05 | −2.71 | −22.46 | −6.96 | 0.573 | 1.652 |
| 40 | −0.680 | 4.24 | −3.59 | −29.87 | −7.62 | 0.566 | 2.660 |
| 50 | −0.434 | 6.57 | −4.09 | −34.70 | −6.73 | 0.559 | 3.686 |
| 75 | −0.104 | 11.24 | −4.37 | −40.66 | −2.66 | 0.547 | 6.102 |
| 100 | 0.031 | 14.29 | −4.07 | −42.99 | 1.07 | 0.545 | 8.194 |
| 125 | 0.094 | 16.33 | −3.64 | −44.09 | 3.91 | 0.551 | 9.973 |
| 150 | 0.127 | 17.75 | −3.21 | −44.70 | 6.04 | 0.564 | 11.496 |
| 200 | 0.155 | 19.55 | −2.48 | −45.32 | 8.92 | 0.602 | 13.999 |
| 250 | 0.164 | 20.59 | −1.91 | −45.62 | 10.76 | 0.651 | 16.006 |
| 300 | 0.167 | 21.24 | −1.46 | −45.77 | 12.02 | 0.708 | 17.660 |
| 350 | 0.167 | 21.67 | −1.10 | −45.86 | 12.92 | 0.771 | 19.033 |
| 400 | 0.167 | 21.97 | −0.83 | −45.90 | 13.60 | 0.837 | 20.181 |

Under 30 K the mesh is too coarse for the few modes that count. By 450 K the strain from warming has passed 1.7% in the mean or 3% in one direction, and a theory of first order gives no value.

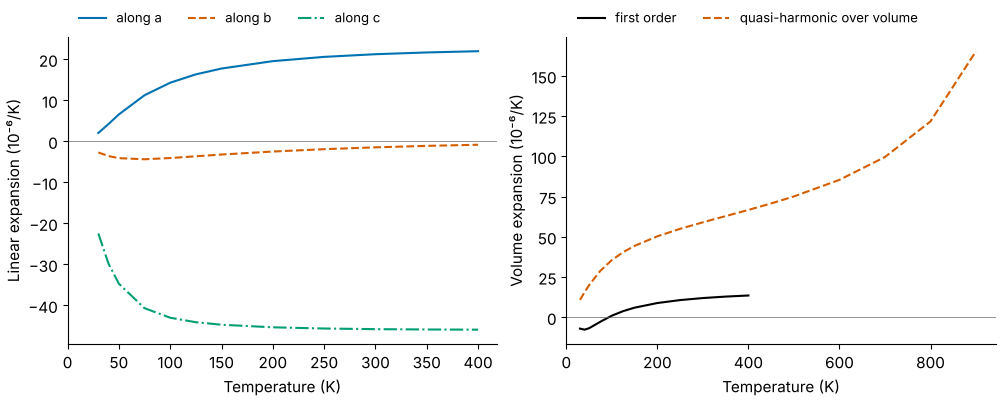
The coefficients of thermal expansion of F2, along the conventional cell's axes to first order (left) and of its volume (right). The first-order curves end before the strain from warming passes 1.7% in the mean or 3% in one direction. The quasi-harmonic curve ends where its least free energy leaves the volumes in the fit, or at 1,000 K.

#### The quasi-harmonic approximation over volume

At each of these volumes the cell's shape and the atoms were relaxed in the static potential, and the phonons were calculated again. Energies are in meV per atom, the static one being measured from the static minimum.

| Change (%) | Volume (Å³/atom) | Static energy | Static pressure (GPa) | Lowest mode (THz) | Mean (THz) | Phonons' free energy at 0 K | 300 K | 600 K | 900 K | In the fit |
| --- | --- | --- | --- | --- | --- | --- | --- | --- | --- | --- |
| −3.5 | 12.726 | 1.74 | 1.302 | 0.47i | 14.106 | 87.50 | 58.52 | −23.65 | −140.20 | yes |
| −2.0 | 12.923 | 0.53 | 0.676 | 0.46i | 14.054 | 87.18 | 58.05 | −24.44 | −141.32 | yes |
| −1.0 | 13.055 | 0.12 | 0.309 | 0.45i | 14.011 | 86.92 | 57.44 | −25.55 | −142.96 | yes |
| 0.0 | 13.187 | 0.00 | 0.000 | 0.47i | 13.972 | 86.68 | 56.84 | −26.65 | −144.58 | yes |
| 1.0 | 13.319 | 0.12 | −0.291 | 0.48i | 13.948 | 86.53 | 56.60 | −27.06 | −145.17 | yes |
| 2.0 | 13.451 | 0.47 | −0.546 | 0.47i | 13.916 | 86.33 | 56.10 | −27.98 | −146.52 | yes |
| 3.5 | 13.649 | 1.34 | −0.859 | 0.48i | 13.873 | 86.06 | 55.38 | −29.32 | −148.50 | yes |
| 5.0 | 13.846 | 2.56 | −1.099 | 0.48i | 13.836 | 85.83 | 54.71 | −30.59 | −150.38 | yes |
| 7.0 | 14.110 | 4.57 | −1.319 | 0.49i | 13.796 | 85.59 | 53.89 | −32.15 | −152.70 | yes |
| 9.5 | 14.440 | 7.44 | −1.453 | 0.49i | 13.761 | 85.37 | 53.01 | −33.84 | −155.19 | yes |

Modes that are imaginary or under 0.1 THz are left out of the sums, and take their entropy with them. So the fit uses the longest run of volumes round the static one in which a real lowest mode keeps a third of its frequency, the share that is left out changes by under 0.05%, the cell relaxed, and the results lie on smooth curves.

The static energy is fitted by a third-order Birch–Murnaghan curve, which gives the calculated pressures within 0.03 GPa, and the phonons' free energy by a parabola, which misses it at 300 K by at most 0.150 meV per atom. Their sum F is least at the equilibrium volume. There B = V·∂²F/∂V², α = (∂s/∂V)/B with s the entropy, and Cp = Cv + T·V·B·α².

| T (K) | Volume (Å³/atom) | B (GPa) | α volume (10⁻⁶/K) | The same to first order | Cp (J/(K mol of atoms)) |
| --- | --- | --- | --- | --- | --- |
| 0 | 13.2896 | 29.3 | 0.0 | 0.0 | 0.000 |
| 50 | 13.2956 | 29.0 | 20.0 | −6.7 | 3.664 |
| 75 | 13.3037 | 28.6 | 29.0 | −2.7 | 6.035 |
| 100 | 13.3145 | 28.3 | 35.6 | 1.1 | 8.074 |
| 125 | 13.3273 | 27.8 | 40.6 | 3.9 | 9.798 |
| 150 | 13.3415 | 27.4 | 44.4 | 6.0 | 11.269 |
| 200 | 13.3732 | 26.5 | 50.4 | 8.9 | 13.671 |
| 250 | 13.4087 | 25.5 | 55.0 | 10.8 | 15.583 |
| 300 | 13.4469 | 24.5 | 59.1 | 12.0 | 17.146 |
| 350 | 13.4880 | 23.5 | 62.9 | 12.9 | 18.435 |
| 400 | 13.5317 | 22.4 | 66.8 | 13.6 | 19.503 |
| 450 | 13.5785 | 21.3 | 70.8 | none | 20.394 |
| 500 | 13.6282 | 20.2 | 75.1 | none | 21.146 |
| 600 | 13.7375 | 17.9 | 85.4 | none | 22.347 |
| 700 | 13.8648 | 15.3 | 99.6 | none | 23.301 |
| 800 | 14.0178 | 12.5 | 121.8 | none | 24.172 |
| 900 | 14.2162 | 9.1 | 165.4 | none | 25.213 |

By 1000 K the least free energy has left the volumes in the fit, and no value is given.

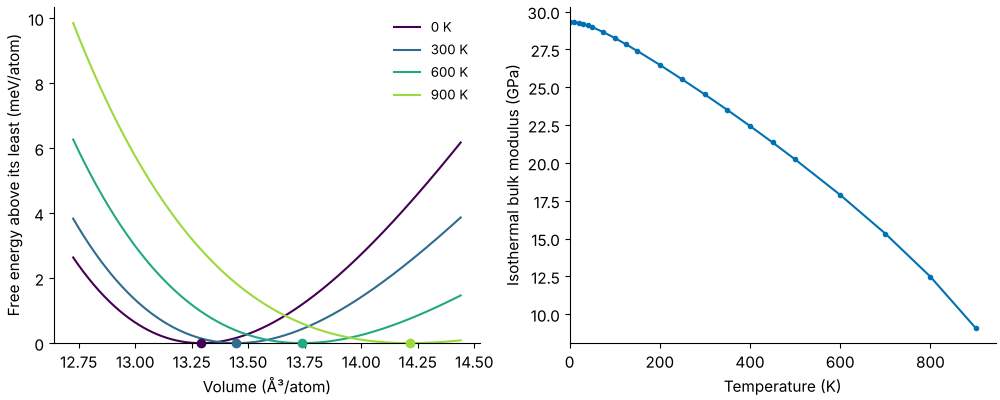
The fitted quasi-harmonic free energy of F2 against volume, each curve measured from its own lowest value, with a dot on each minimum that lies inside the range (left). The bulk modulus is the curvature at the minimum (right).

#### Error bars

The first-order calculation was repeated with a supercell of 1197 atoms, a mesh of 10×6×6 and strains of ±1.0%. Its lowest mode is 0.18i THz. At 300 K the two runs give the following.

| Run | α along a (10⁻⁶/K) | along b | along c | α volume | γ = αBV/Cv | Static B (GPa) | Cp (J/(K mol of atoms)) | Entropy (J/(K mol of atoms)) |
| --- | --- | --- | --- | --- | --- | --- | --- | --- |
| Main | 21.24 | −1.46 | −45.77 | 12.02 | 0.17 | 29.54 | 17.66 | 19.60 |
| Repeated | 24.84 | 4.49 | −35.39 | 34.39 | 0.48 | 29.77 | 17.68 | 19.62 |

The fit over volume was repeated without an outer volume.

| Fit | B (GPa) | α volume (10⁻⁶/K) |
| --- | --- | --- |
| All volumes | 24.52 | 59.08 |
| Without the smallest | 25.16 | 60.00 |
| Without the largest | 23.86 | 61.80 |

| Value | Source | Arithmetic | Change |
| --- | --- | --- | --- |
| Volume expansion, first order (10⁻⁶/K) | supercell, mesh and strain | 34.39 − 12.02 | 22.37 |
| Volume expansion, first order (10⁻⁶/K) | the two theories | 59.08 − 12.02 | 47.06 |
| Volume expansion, quasi-harmonic over volume (10⁻⁶/K) | the two theories | 12.02 − 59.08 | −47.06 |
| Volume expansion, quasi-harmonic over volume (10⁻⁶/K) | the fit's range | 61.80 − 59.08 | 2.72 |
| Grüneisen parameter, αBV/Cv | supercell, mesh and strain | 0.48 − 0.17 | 0.31 |
| Grüneisen parameter, αBV/Cv | the two theories | 47.06 × 0.0139, which is BV/Cv in 10⁶ K | 0.65 |
| Cp (J/(K mol of atoms)) | supercell, mesh and strain | 17.68 − 17.66 | 0.02 |
| Cp (J/(K mol of atoms)) | the expansion's bar | 2 × 52.11/155.80 × 0.76, which is Cp − Cv; 155.80 is the sum of the principal expansions without their signs | 0.51 |
| Vibrational entropy (J/(K mol of atoms)) | supercell, mesh and strain | 19.62 − 19.60 | 0.02 |
| Static bulk modulus (GPa) | supercell, mesh and strain | 29.77 − 29.54 | 0.23 |
| Bulk modulus, quasi-harmonic over volume (GPa) | the fit's range | 23.86 − 24.52 | −0.66 |

A value's bar is the root of the sum of the squares of its changes, and at least one in the last place that is printed.

### The polymorph's values

| At 300 K | Value | Error bar | The bar covers |
| --- | --- | --- | --- |
| Volume expansion, first order (10⁻⁶/K) | 12.0 | ±52.1 | supercell, mesh and strain; the two theories |
| Volume expansion, quasi-harmonic over volume (10⁻⁶/K) | 59.1 | ±47.1 | the two theories; the fit's range |
| Grüneisen parameter, αBV/Cv | 0.17 | ±0.72 | supercell, mesh and strain; the two theories |
| Cp (J/(K mol of atoms)) | 17.66 | ±0.51 | supercell, mesh and strain; the expansion's bar |
| Vibrational entropy (J/(K mol of atoms)) | 19.60 | ±0.02 | supercell, mesh and strain |
| Static bulk modulus (GPa) | 29.5 | ±0.2 | supercell, mesh and strain |
| Bulk modulus, quasi-harmonic over volume (GPa) | 24.5 | ±0.7 | the fit's range |
| Cp (J/(g K)) | 0.528 | ±0.015 | supercell, mesh and strain; the expansion's bar |
| Debye temperature of the hot limit, from the mean square frequency (K) | 1105 | not calculated | nothing |

The linear expansion of F2 at 300 K, to first order and in 10⁻⁶/K, is:

| Run | Along a | Along b | Along c | Least principal value | Middle | Greatest |
| --- | --- | --- | --- | --- | --- | --- |
| Main | 21.2 | −1.5 | −45.8 | −71.9 | 0.1 | 83.8 |
| Repeated with other settings | 24.8 | 4.5 | −35.4 | −66.9 | 8.9 | 92.4 |

As a test, six supercells were drawn from the harmonic phonons' own distribution of displacements, with zero-point motion. This is the rms force that the harmonic constants miss in them, as a share of the whole, at the first of 100, 300 and 600 K where it passes 40%. The test's supercell is smaller than the phonons', and has harmonic constants of its own. A large share need not shift an element's mean frequency much.

| T (K) | All atoms of F2 | N | O | P | V | Se | Yb |
| --- | --- | --- | --- | --- | --- | --- | --- |
| 600 | 39% | 34% | 44% | 27% | 34% | 35% | 38% |

No bar covers anharmonicity beyond the quasi-harmonic level or the functional's error. Even at 100 K the two routes give 1.1 and 35.6 × 10⁻⁶/K for F2, so their difference may be partly numerical. With the force constants interpolated between the supercell's own wave vectors, F2 has imaginary modes down to 0.54i THz, which are left out of any sum that meets them. At q = (−1/24, −1/12, 1/12) in the conventional cell's reciprocal axes, interpolation gives 0.54i THz, and a supercell that holds that wave vector gives 0.35 THz. So that mode is an artefact of the interpolation. False softness tends to overstate the atoms' thermal motion, and makes other values that hang on the lowest modes less sure. The potential has no spins, so magnetic order, its heat capacity and its coupling to the lattice are left out. For O in F2 44% of the rms force isn't harmonic at 600 K, so that element's motion is rough from there. No separate long-range electric term is added to the phonons, so the splitting of longitudinal from transverse optical modes is missing at Γ and rough near it. Values above room temperature assume that the phase survives.

## Inelastic neutron scattering of polymorph F2

The phonons here are calculated in the learned interatomic potential that was used for the structure search.

A neutron that creates a phonon loses that phonon's energy, so the scattering at each momentum transfer Q maps the spectrum. For one mode of angular frequency ω and eigenvector e, the strength is |Σ b·exp(−Q·U·Q/2)·(Q·e)/√m|²·(n + 1)·ħ/(2ω). Σ runs over the primitive cell's N atoms, b is the natural element's coherent scattering length in pymatgen's table, U the atom's mean square displacement, m its mass and n the mode's occupation. The dynamical matrix is taken at Q with the atoms' positions in its phases, so e already holds the phase factor through which the atoms interfere. S(Q, E) is the sum of the strengths in an energy bin, averaged over the directions of Q, and divided by N and by the bin's width. Modes under 0.1 THz are left out.

Polymorph F2's values are those of ordering F2-1 (P1, 19 atoms) alone. It stands for 100% of the weight at 300 K, which is its own and that of any other orderings that weren't calculated and are assigned to it. It is periodic, so disorder among the sites isn't included.

### Polymorph F2

The phonons are the learned potential's, from a supercell of 3116 atoms. In each of 40 shells of Q, 0.25 1/Å thick, 100 vectors were drawn at random. The table gives S(Q, E) in thousandths of fm² per meV and atom, averaged over ranges of Q in 1/Å. Empty rows are skipped. Below the optical modes the scattering comes from few of the vectors, and is the least sure. Warming fills the low modes, but its thermal factor also weakens every one-phonon line, so the warm spectrum can lie under the cold one at high energies.

| Energy (meV) | 20 K, Q 0 to 2 | 20 K, Q 2 to 4 | 20 K, Q 4 to 6 | 20 K, Q 6 to 8 | 20 K, Q 8 to 10 | 300 K, Q 2 to 10 |
| --- | --- | --- | --- | --- | --- | --- |
| 0.0 to 2.6 | 0.9 | 10.9 | 48.1 | 47.5 | 91.4 | 302.7 |
| 2.6 to 5.2 | 4.8 | 38.3 | 121.4 | 191.4 | 318.9 | 542.9 |
| 5.2 to 7.8 | 4.6 | 41.4 | 129.1 | 202.4 | 327.0 | 410.2 |
| 7.8 to 10.3 | 4.2 | 33.1 | 91.8 | 160.6 | 241.2 | 235.7 |
| 10.3 to 12.9 | 6.7 | 41.9 | 122.1 | 196.7 | 291.9 | 234.3 |
| 12.9 to 15.5 | 7.0 | 38.7 | 99.7 | 167.6 | 263.8 | 167.5 |
| 15.5 to 18.1 | 4.6 | 33.2 | 86.2 | 153.3 | 220.5 | 131.5 |
| 18.1 to 20.7 | 3.0 | 19.5 | 55.2 | 97.1 | 134.3 | 74.6 |
| 20.7 to 23.3 | 2.9 | 19.6 | 53.3 | 90.4 | 134.7 | 68.7 |
| 23.3 to 25.8 | 3.2 | 17.5 | 50.4 | 83.6 | 112.6 | 55.6 |
| 25.8 to 28.4 | 3.2 | 16.4 | 47.0 | 83.8 | 113.3 | 52.8 |
| 28.4 to 31.0 | 1.3 | 10.1 | 23.7 | 41.3 | 58.1 | 25.8 |
| 31.0 to 33.6 | 2.4 | 16.2 | 44.7 | 77.7 | 105.8 | 46.1 |
| 33.6 to 36.2 | 1.9 | 13.5 | 35.5 | 57.6 | 83.7 | 33.7 |
| 36.2 to 38.8 | 1.3 | 9.1 | 24.3 | 42.4 | 59.8 | 23.3 |
| 38.8 to 41.3 | 1.2 | 7.4 | 20.7 | 32.5 | 46.3 | 18.8 |
| 41.3 to 43.9 | 0.8 | 5.4 | 14.1 | 24.4 | 38.0 | 13.7 |
| 43.9 to 46.5 | 0.9 | 5.6 | 14.2 | 27.1 | 37.1 | 13.4 |
| 46.5 to 49.1 | 0.3 | 2.3 | 5.8 | 9.6 | 16.5 | 5.4 |
| 49.1 to 51.7 | 0.8 | 5.2 | 13.5 | 23.4 | 34.2 | 12.0 |
| 51.7 to 54.3 | 1.3 | 5.6 | 15.8 | 26.6 | 39.8 | 13.3 |
| 54.3 to 56.8 | 0.6 | 3.4 | 8.8 | 15.5 | 24.5 | 7.8 |
| 56.8 to 59.4 | 0.8 | 3.8 | 9.9 | 16.4 | 23.7 | 7.7 |
| 59.4 to 62.0 | 0.1 | 0.4 | 1.2 | 2.1 | 3.2 | 1.1 |
| 62.0 to 64.6 | 0.6 | 4.0 | 9.5 | 17.9 | 28.2 | 9.4 |
| 64.6 to 67.2 | 0.5 | 2.3 | 7.9 | 14.0 | 19.8 | 6.7 |
| 67.2 to 69.8 | 0.5 | 2.4 | 8.6 | 12.1 | 20.5 | 7.0 |
| 69.8 to 72.3 | 0.0 | 0.1 | 0.5 | 0.6 | 0.7 | 0.3 |
| 74.9 to 77.5 | 0.2 | 1.1 | 3.2 | 5.8 | 8.6 | 2.7 |
| 77.5 to 80.1 | 0.4 | 2.3 | 7.1 | 12.2 | 20.1 | 5.8 |
| 80.1 to 82.7 | 0.4 | 2.1 | 6.2 | 10.5 | 15.2 | 5.0 |
| 82.7 to 85.3 | 0.1 | 0.4 | 1.3 | 2.0 | 2.9 | 1.0 |
| 85.3 to 87.8 | 0.1 | 0.6 | 1.6 | 3.0 | 4.3 | 1.5 |
| 87.8 to 90.4 | 0.5 | 2.9 | 11.6 | 19.5 | 24.1 | 7.6 |
| 93.0 to 95.6 | 0.1 | 1.3 | 2.9 | 5.8 | 7.3 | 2.7 |
| 95.6 to 98.2 | 0.5 | 3.1 | 12.5 | 20.5 | 25.8 | 8.9 |
| 98.2 to 100.8 | 0.0 | 0.2 | 0.6 | 0.9 | 2.6 | 0.6 |
| 100.8 to 103.3 | 0.6 | 7.3 | 20.7 | 35.0 | 51.1 | 16.6 |
| 103.3 to 105.9 | 0.3 | 2.0 | 4.0 | 8.8 | 11.1 | 3.5 |
| 105.9 to 108.5 | 0.2 | 1.3 | 2.6 | 5.7 | 7.3 | 2.3 |
| 108.5 to 111.1 | 0.0 | 0.2 | 0.7 | 1.1 | 1.2 | 0.5 |
| 111.1 to 113.7 | 0.0 | 0.0 | 0.0 | 0.0 | 0.3 | 0.0 |
| 113.7 to 116.3 | 0.2 | 0.9 | 2.0 | 4.2 | 6.3 | 2.0 |
| 116.3 to 118.8 | 0.6 | 2.7 | 5.7 | 11.7 | 16.9 | 5.1 |
| 118.8 to 121.4 | 0.2 | 0.8 | 1.8 | 3.8 | 4.9 | 1.5 |
| 121.4 to 124.0 | 0.0 | 0.0 | 0.0 | 0.0 | 0.0 | 0.0 |
| 126.6 to 129.2 | 0.5 | 2.5 | 5.5 | 12.5 | 16.0 | 5.4 |
| 129.2 to 131.8 | 0.7 | 3.1 | 8.9 | 15.7 | 20.6 | 6.8 |
| 131.8 to 134.3 | 0.2 | 0.7 | 1.5 | 3.2 | 4.7 | 1.5 |
| 134.3 to 136.9 | 0.1 | 0.6 | 1.0 | 2.5 | 2.7 | 1.1 |
| 136.9 to 139.5 | 0.1 | 0.9 | 1.1 | 2.5 | 3.3 | 1.2 |
| 139.5 to 142.1 | 0.0 | 0.4 | 0.6 | 1.6 | 1.5 | 0.6 |
| 142.1 to 144.7 | 0.1 | 1.3 | 1.7 | 4.9 | 6.0 | 2.2 |
| 144.7 to 147.3 | 0.0 | 0.3 | 0.5 | 1.3 | 1.6 | 0.6 |
| 147.3 to 149.8 | 0.0 | 0.0 | 0.0 | 0.1 | 0.0 | 0.0 |
| 162.8 to 165.3 | 0.3 | 4.4 | 6.9 | 15.6 | 23.1 | 7.3 |
| 165.3 to 167.9 | 0.1 | 1.0 | 1.5 | 2.3 | 4.2 | 1.3 |
| 193.8 to 196.4 | 0.1 | 0.6 | 1.3 | 1.9 | 4.1 | 1.1 |
| 196.4 to 198.9 | 0.3 | 4.3 | 6.2 | 11.1 | 22.2 | 6.3 |

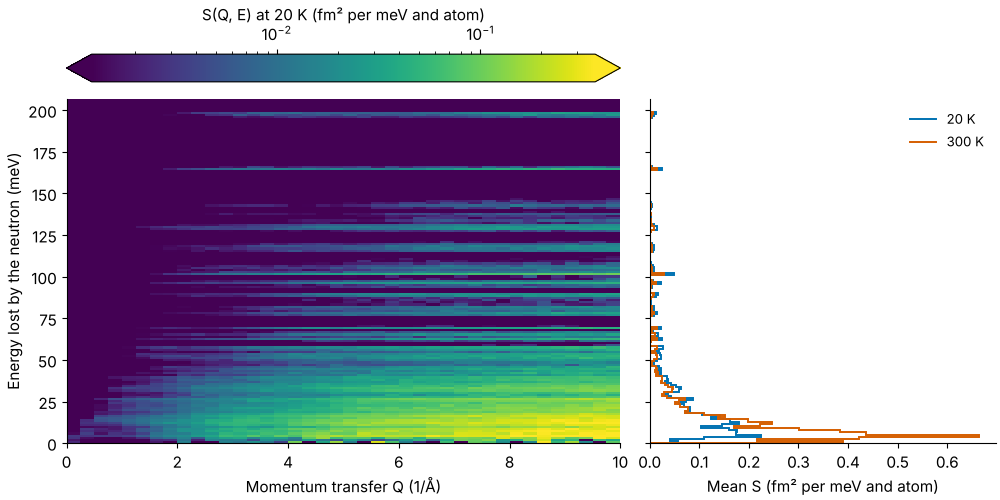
The coherent one-phonon scattering by a powder of F2 at 20 K (left, on a logarithmic scale), and its mean over Q from 2 to 10 1/Å at two temperatures (right). The speckle comes from sampling 100 vectors in each shell of Q.

These are the peaks of the mean spectrum at 20 K. A peak is a bin, 1.29 meV wide, that stands over three combined standard errors above the dip between it and any higher one. The search starts after the first bin that lies wholly above 0.1 THz, and at most the ten highest are listed.

| Energy (meV) | THz | S (fm² per meV and atom) | Standard error of S over ten batches of directions |
| --- | --- | --- | --- |
| 4.5 | 1.09 | 0.2246 | ±0.0064 |
| 12.3 | 2.97 | 0.1810 | ±0.0026 |
| 16.1 | 3.90 | 0.1413 | ±0.0021 |
| 20.0 | 4.84 | 0.0810 | ±0.0016 |
| 26.5 | 6.40 | 0.0874 | ±0.0020 |
| 32.9 | 7.97 | 0.0631 | ±0.0014 |
| 38.1 | 9.21 | 0.0364 | ±0.0009 |
| 57.5 | 13.90 | 0.0260 | ±0.0007 |
| 101.4 | 24.52 | 0.0480 | ±0.0012 |
| 164.7 | 39.83 | 0.0251 | ±0.0005 |

### Limits

As a test, six supercells were drawn from the harmonic phonons' own distribution of displacements, with zero-point motion. This is the rms force that the harmonic constants miss in them, as a share of the whole, at the first of 100, 300 and 600 K where it passes 40%. The test's supercell is smaller than the phonons', and has harmonic constants of its own. A large share need not shift an element's mean frequency much.

| T (K) | All atoms of F2 | N | O | P | V | Se | Yb |
| --- | --- | --- | --- | --- | --- | --- | --- |
| 600 | 39% | 34% | 44% | 27% | 34% | 35% | 38% |

The bars cover the sampling alone. Incoherent scattering, absorption, scattering by several phonons and the modes' widths are left out, as is which Q and E an instrument can reach. With the force constants interpolated between the supercell's own wave vectors, F2 has imaginary modes down to 0.54i THz, which are left out of any sum that meets them. At q = (−1/24, −1/12, 1/12) in the conventional cell's reciprocal axes, interpolation gives 0.54i THz, and a supercell that holds that wave vector gives 0.35 THz. So that mode is an artefact of the interpolation. False softness tends to overstate the atoms' thermal motion, and makes other values that hang on the lowest modes less sure. For O in F2 44% of the rms force isn't harmonic at 600 K, so that element's motion is rough from there. No separate long-range electric term is added to the phonons, so the splitting of longitudinal from transverse optical modes is missing at Γ and rough near it. The potential has no spins, and magnetic scattering is left out.

## Powder patterns and thermal motion of polymorph F2

DFT here is VASP in r²SCAN+rVV10.

The phonons here are calculated in the learned interatomic potential that was used for the structure search.

A powder pattern is how a laboratory would recognise the phase. The lines' places follow from the cell by Bragg's law, λ = 2d sin θ, and their strengths from the structure factor F = Σ f·exp(−2π² g·U·g)·exp(2πi g·r), summed over the atoms. Here g is the reciprocal vector of length 1/d, r an atom's place, U its tensor of mean square displacements, and f its scattering strength. For X-rays f starts at the atomic number and falls with sin θ/λ, and for neutrons it's a fixed length, which doesn't grow with the atomic number. Both come from standard tables for neutral, natural atoms. The wavelength is set to λ = 1.5406 Å (copper Kα₁) throughout.

Polymorph F2's values are those of ordering F2-1 (P1, 19 atoms) alone. It stands for 100% of the weight at 300 K, which is its own and that of any other orderings that weren't calculated and are assigned to it. It is periodic, so disorder among the sites isn't included.

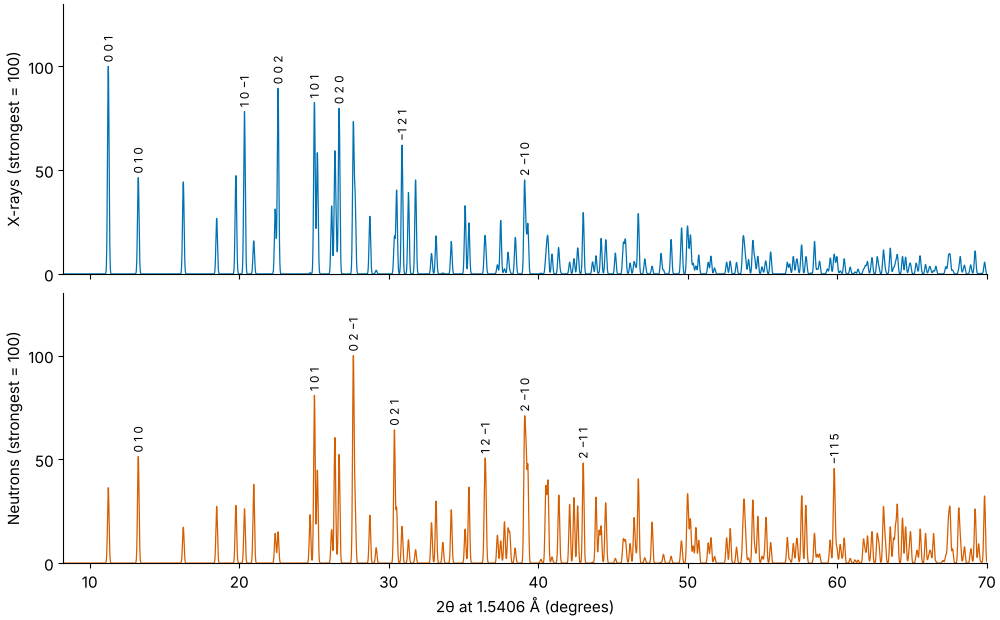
The calculated powder pattern of F2, for X-rays (top) and neutrons (bottom). Lines are given a full width of 0.12°, and some strong peaks are labelled, in the conventional cell of F2, by the reflection that adds the most at their top.

### Polymorph F2

DFT's static cell, in P1, has a = 4.694, b = 6.898 and c = 8.222 Å, with α = 94.6°, β = 104.4° and γ = 102.8°. The thermal strain comes from the learned potential's phonons in twelve strained cells. To first order it is the elastic compliance times Σ E·γ/V, where E is a mode's energy with its zero-point part, γ its Grüneisen tensor and V the volume. At 300 K that gives 0.77%, 0.11% and −1.37% along a, b and c. The cell then has a = 4.732, b = 6.905 and c = 8.111 Å, with α = 94.3°, β = 102.2° and γ = 102.8°, which is 0.7% larger in volume. The fractional coordinates are left as DFT's.

#### Thermal motion

An atom of mass m has U = Σ E·e·e*/(m·ω²), averaged over the mesh's wave vectors and summed over the branches, where E is a mode's energy with its zero-point part and e the atom's part of its eigenvector. These come from the learned potential's harmonic phonons, on a mesh of 14×8×8. A finite mesh misses a little of the longest waves' motion. At 300 K the distinct sites have the following, in Å², with B = 8π²U for the mean.

| Element and Wyckoff letter | x | y | z | Least U | Middle | Greatest | Mean U | B |
| --- | --- | --- | --- | --- | --- | --- | --- | --- |
| N a | 0.2626 | 0.3508 | 0.3667 | 0.0108 | 0.0126 | 0.0143 | 0.0126 | 0.99 |
| O a | 0.0234 | 0.3804 | 0.3940 | 0.0112 | 0.0138 | 0.0271 | 0.0174 | 1.37 |
| O a | 0.8837 | 0.4647 | 0.9214 | 0.0076 | 0.0126 | 0.0208 | 0.0137 | 1.08 |
| O a | 0.1146 | 0.0326 | 0.5875 | 0.0097 | 0.0115 | 0.0168 | 0.0127 | 1.00 |
| O a | 0.7011 | 0.6371 | 0.1965 | 0.0077 | 0.0182 | 0.0370 | 0.0209 | 1.65 |
| O a | 0.3902 | 0.7732 | 0.4932 | 0.0108 | 0.0171 | 0.0268 | 0.0182 | 1.44 |
| O a | 0.2452 | 0.3063 | 0.2071 | 0.0102 | 0.0183 | 0.0265 | 0.0184 | 1.45 |
| O a | 0.0086 | 0.7067 | 0.7178 | 0.0075 | 0.0124 | 0.0266 | 0.0155 | 1.22 |
| O a | 0.5333 | 0.6766 | 0.8095 | 0.0078 | 0.0106 | 0.0245 | 0.0143 | 1.13 |
| O a | 0.4911 | 0.3582 | 0.4767 | 0.0113 | 0.0281 | 0.0361 | 0.0252 | 1.99 |
| O a | 0.2851 | 0.2029 | 0.8984 | 0.0096 | 0.0145 | 0.0219 | 0.0153 | 1.21 |
| O a | 0.7058 | 0.0543 | 0.7629 | 0.0088 | 0.0140 | 0.0221 | 0.0150 | 1.18 |
| O a | 0.0440 | 0.8386 | 0.0149 | 0.0096 | 0.0192 | 0.0255 | 0.0181 | 1.43 |
| O a | 0.6769 | 0.0064 | 0.1543 | 0.0078 | 0.0186 | 0.0355 | 0.0206 | 1.63 |
| P a | 0.8656 | 0.6654 | 0.8627 | 0.0068 | 0.0074 | 0.0166 | 0.0103 | 0.81 |
| V a | 0.3655 | 0.8569 | 0.6707 | 0.0074 | 0.0090 | 0.0115 | 0.0093 | 0.73 |
| Se a | 0.0321 | 0.2070 | 0.7192 | 0.0075 | 0.0093 | 0.0114 | 0.0094 | 0.74 |
| Se a | 0.9227 | 0.8664 | 0.2115 | 0.0081 | 0.0115 | 0.0270 | 0.0155 | 1.23 |
| Yb a | 0.6902 | 0.3209 | 0.1124 | 0.0062 | 0.0097 | 0.0123 | 0.0094 | 0.74 |

| T (K) | Mean U of N | Mean U of O | Mean U of P | Mean U of V | Mean U of Se | Mean U of Yb |
| --- | --- | --- | --- | --- | --- | --- |
| 0 | 0.0031 | 0.0043 | 0.0019 | 0.0017 | 0.0018 | 0.0012 |
| 100 | 0.0053 | 0.0072 | 0.0041 | 0.0036 | 0.0045 | 0.0033 |
| 200 | 0.0088 | 0.0121 | 0.0071 | 0.0064 | 0.0084 | 0.0063 |
| 300 | 0.0126 | 0.0173 | 0.0103 | 0.0093 | 0.0125 | 0.0094 |
| 400 | 0.0164 | 0.0227 | 0.0135 | 0.0123 | 0.0165 | 0.0125 |
| 600 | 0.0242 | 0.0335 | 0.0200 | 0.0182 | 0.0247 | 0.0187 |
| 900 | 0.0359 | 0.0500 | 0.0299 | 0.0272 | 0.0370 | 0.0281 |

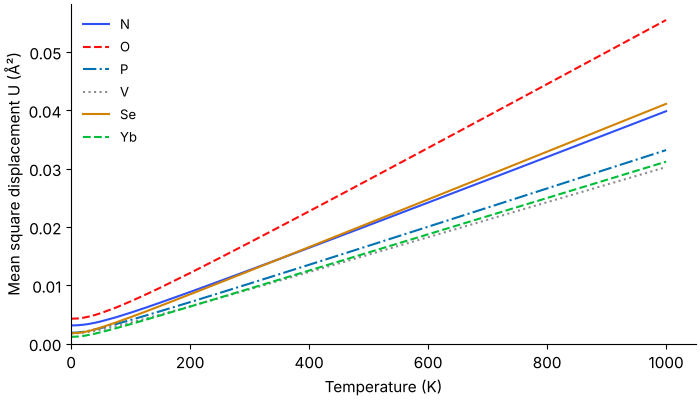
The harmonic mean square displacement along one direction in F2, averaged over directions and over each element's atoms. What remains at 0 K is zero-point motion.

#### The strongest X-ray line, worked through

For 0 0 1, d = 7.8627 Å, so 2θ = 11.24° and sin θ/λ = 0.0636 per Å. Each element's sum is over its atoms in the calculated cell of 19, and holds their phases and thermal factors.

| Element | f (electrons) | Sum, real part | Imaginary part |
| --- | --- | --- | --- |
| N | 6.65 | −0.666 | 0.740 |
| O | 7.68 | 0.451 | −0.866 |
| P | 14.15 | 0.647 | −0.756 |
| V | 21.79 | −0.477 | −0.875 |
| Se | 32.87 | 0.047 | −0.012 |
| Yb | 68.07 | 0.758 | 0.647 |

Adding f times each sum gives |F| = 52.4 electrons. The line's strength is |F|² times the number of equivalent reflections, 2, times the Lorentz and polarisation factor (1 + cos²2θ)/(sin²θ·cos θ) = 205.4. Neutrons have the same form without the factor 1 + cos²2θ.

#### Lines

From 2θ = 3.1° to 70°, 213 distinct reflections reach 1% of the strongest for X-rays or for neutrons. These are the 150 strongest. Reflections that overlap are listed apart.

| h k l | d (Å) | 2θ (°) | Equivalents | X-ray F (electrons) | X-ray strength (strongest = 100) | Neutron F (fm) | Neutron strength (strongest = 100) |
| --- | --- | --- | --- | --- | --- | --- | --- |
| 0 0 1 | 7.8627 | 11.24 | 2 | 52.4 | 100.0 | 11.5 | 37.0 |
| 0 1 0 | 6.6766 | 13.25 | 2 | 42.1 | 46.4 | 16.1 | 52.2 |
| 0 1 −1 | 5.4466 | 16.26 | 2 | 50.7 | 44.3 | 11.5 | 17.6 |
| 0 1 1 | 4.7942 | 18.49 | 2 | 45.0 | 26.8 | 16.4 | 27.8 |
| 1 0 0 | 4.4857 | 19.78 | 2 | 64.1 | 47.4 | 17.6 | 28.3 |
| 1 0 −1 | 4.3600 | 20.35 | 2 | 85.0 | 78.4 | 17.6 | 26.7 |
| 1 −1 0 | 4.2326 | 20.97 | 2 | 39.5 | 15.9 | 21.8 | 38.7 |
| −1 1 1 | 3.9645 | 22.41 | 2 | 59.3 | 31.2 | 14.3 | 14.6 |
| 0 0 2 | 3.9313 | 22.60 | 2 | 101.2 | 89.4 | 14.8 | 15.4 |
| 0 1 −2 | 3.5959 | 24.74 | 2 | 9.2 | 0.6 | 20.0 | 23.7 |
| 1 0 1 | 3.5546 | 25.03 | 2 | 108.2 | 82.5 | 37.7 | 82.3 |
| 1 −1 1 | 3.5275 | 25.23 | 2 | 91.7 | 58.3 | 28.3 | 45.6 |
| 1 1 −1 | 3.4010 | 26.18 | 2 | 71.4 | 32.7 | 17.6 | 16.4 |
| 1 0 −2 | 3.3736 | 26.40 | 2 | 93.7 | 55.4 | 34.1 | 60.7 |
| 1 1 0 | 3.3625 | 26.49 | 2 | 51.1 | 16.4 | 8.8 | 4.0 |
| 0 2 0 | 3.3383 | 26.68 | 2 | 113.9 | 79.9 | 32.3 | 53.3 |
| 0 2 −1 | 3.2256 | 27.63 | 2 | 111.4 | 71.0 | 45.7 | 100.0 |
| 0 1 2 | 3.2119 | 27.75 | 2 | 78.9 | 35.3 | 24.3 | 28.0 |
| −1 1 2 | 3.1041 | 28.74 | 2 | 72.6 | 27.8 | 23.0 | 23.5 |
| 1 −2 0 | 3.0599 | 29.16 | 2 | 18.8 | 1.8 | 13.2 | 7.6 |
| 0 2 1 | 2.9398 | 30.38 | 2 | 61.3 | 17.6 | 40.3 | 65.0 |
| 1 1 −2 | 2.9259 | 30.53 | 2 | 93.2 | 40.2 | 25.8 | 26.3 |
| −1 2 1 | 2.8927 | 30.89 | 2 | 117.4 | 62.1 | 21.5 | 18.0 |
| 1 1 1 | 2.8538 | 31.32 | 2 | 94.7 | 39.2 | 17.4 | 11.5 |
| 1 −2 1 | 2.8122 | 31.80 | 2 | 103.4 | 45.3 | 13.4 | 6.6 |
| 0 2 −2 | 2.7233 | 32.86 | 2 | 49.9 | 9.8 | 24.0 | 19.8 |
| 1 −1 2 | 2.6992 | 33.16 | 2 | 68.9 | 18.3 | 29.9 | 30.4 |
| 1 0 2 | 2.6637 | 33.62 | 2 | 11.4 | 0.5 | 17.5 | 10.1 |
| 0 0 3 | 2.6209 | 34.18 | 2 | 65.8 | 15.7 | 28.6 | 26.2 |
| 0 1 −3 | 2.5539 | 35.11 | 2 | 98.1 | 32.9 | 23.4 | 16.7 |
| 1 0 −3 | 2.5361 | 35.36 | 2 | 85.5 | 24.6 | 35.2 | 37.3 |
| −1 2 2 | 2.4651 | 36.42 | 2 | 65.8 | 13.6 | 33.4 | 31.9 |
| 1 2 −1 | 2.4606 | 36.49 | 2 | 54.7 | 9.4 | 34.0 | 32.8 |
| 1 2 0 | 2.4108 | 37.27 | 2 | 38.5 | 4.4 | 22.3 | 13.6 |
| 0 2 2 | 2.3971 | 37.49 | 2 | 93.3 | 25.7 | 20.1 | 10.9 |
| −1 1 3 | 2.3817 | 37.74 | 2 | 29.3 | 2.5 | 27.5 | 20.3 |
| 1 −2 2 | 2.3672 | 37.98 | 2 | 60.0 | 10.3 | 24.7 | 16.2 |
| 1 1 −3 | 2.3602 | 38.10 | 2 | 21.0 | 1.3 | 23.2 | 14.1 |
| 0 1 3 | 2.3395 | 38.45 | 2 | 62.2 | 10.8 | 16.1 | 6.7 |
| −2 1 1 | 2.3367 | 38.49 | 2 | 55.8 | 8.7 | 6.2 | 1.0 |
| 2 0 −1 | 2.3037 | 39.07 | 2 | 74.9 | 15.1 | 30.9 | 24.0 |
| 2 −1 0 | 2.3027 | 39.09 | 2 | 102.2 | 28.2 | 40.1 | 40.3 |
| 1 1 2 | 2.2973 | 39.18 | 2 | 78.2 | 16.4 | 44.2 | 48.8 |
| 1 2 −2 | 2.2904 | 39.31 | 2 | 93.7 | 23.4 | 42.7 | 45.4 |
| 0 3 0 | 2.2255 | 40.50 | 2 | 49.3 | 6.1 | 37.6 | 33.4 |
| 1 −3 0 | 2.2214 | 40.58 | 2 | 65.0 | 10.5 | 22.4 | 11.8 |
| 0 3 −1 | 2.2174 | 40.65 | 2 | 73.6 | 13.4 | 39.1 | 35.7 |
| 0 2 −3 | 2.2037 | 40.92 | 2 | 62.6 | 9.5 | 11.5 | 3.1 |
| −2 1 2 | 2.1820 | 41.34 | 2 | 59.8 | 8.5 | 19.7 | 8.9 |
| 2 0 −2 | 2.1800 | 41.38 | 2 | 46.5 | 5.1 | 34.1 | 26.4 |
| 1 −3 1 | 2.1447 | 42.10 | 2 | 49.9 | 5.7 | 36.2 | 28.8 |
| −1 3 1 | 2.1307 | 42.39 | 2 | 57.1 | 7.4 | 38.5 | 32.2 |
| −2 2 1 | 2.1190 | 42.63 | 2 | 70.2 | 11.0 | 35.8 | 27.6 |
| 2 −1 1 | 2.1016 | 43.00 | 2 | 75.2 | 12.3 | 39.0 | 32.3 |
| 1 −1 3 | 2.1012 | 43.01 | 2 | 89.3 | 17.4 | 28.4 | 17.0 |
| 0 3 1 | 2.0727 | 43.63 | 2 | 52.6 | 5.8 | 4.4 | 0.4 |
| 1 0 3 | 2.0625 | 43.86 | 2 | 64.8 | 8.8 | 39.8 | 32.4 |
| 0 3 −2 | 2.0532 | 44.07 | 2 | 12.0 | 0.3 | 27.7 | 15.6 |
| 2 1 −1 | 2.0473 | 44.20 | 2 | 91.3 | 17.1 | 29.7 | 17.8 |
| 2 0 1 | 2.0349 | 44.49 | 2 | 61.2 | 7.6 | 28.4 | 16.1 |
| −1 2 3 | 2.0329 | 44.53 | 2 | 72.5 | 10.6 | 28.8 | 16.6 |
| 1 2 −3 | 2.0063 | 45.16 | 2 | 71.8 | 10.1 | 11.0 | 2.4 |
| 2 1 0 | 1.9848 | 45.67 | 2 | 74.7 | 10.6 | 20.7 | 8.2 |
| −2 2 2 | 1.9822 | 45.73 | 2 | 60.4 | 6.9 | 17.3 | 5.7 |
| 1 0 −4 | 1.9786 | 45.82 | 2 | 74.9 | 10.6 | 18.9 | 6.8 |
| 0 0 4 | 1.9657 | 46.14 | 2 | 53.1 | 5.2 | 22.6 | 9.6 |
| 0 1 −4 | 1.9550 | 46.41 | 2 | 55.5 | 5.7 | 34.3 | 21.9 |
| 1 −3 2 | 1.9444 | 46.68 | 2 | 81.0 | 11.9 | 21.7 | 8.7 |
| 0 2 3 | 1.9436 | 46.70 | 2 | 41.2 | 3.1 | 25.2 | 11.6 |
| 2 0 −3 | 1.9435 | 46.70 | 2 | 90.6 | 14.9 | 34.4 | 21.7 |
| −2 1 3 | 1.9271 | 47.12 | 2 | 63.1 | 7.1 | 11.9 | 2.6 |
| 1 1 −4 | 1.9084 | 47.61 | 2 | 46.3 | 3.7 | 33.7 | 20.1 |
| −1 1 4 | 1.8860 | 48.21 | 2 | 76.5 | 9.9 | 4.8 | 0.4 |
| 1 1 3 | 1.8617 | 48.88 | 2 | 95.0 | 14.7 | 14.2 | 3.4 |
| 0 3 2 | 1.8380 | 49.55 | 2 | 81.3 | 10.5 | 20.7 | 7.1 |
| 2 −1 2 | 1.8362 | 49.61 | 2 | 96.3 | 14.6 | 17.9 | 5.3 |
| 1 3 0 | 1.8241 | 49.96 | 2 | 91.6 | 13.0 | 28.6 | 13.4 |
| 0 1 4 | 1.8232 | 49.99 | 2 | 65.8 | 6.7 | 30.4 | 15.2 |
| 2 1 1 | 1.8213 | 50.04 | 2 | 77.0 | 9.2 | 28.1 | 12.9 |
| 2 −3 0 | 1.8172 | 50.16 | 2 | 89.1 | 12.2 | 31.3 | 15.9 |
| 0 3 −3 | 1.8155 | 50.21 | 2 | 75.3 | 8.7 | 21.8 | 7.7 |
| 2 1 −3 | 1.8104 | 50.36 | 2 | 57.7 | 5.1 | 22.8 | 8.4 |
| −2 3 1 | 1.8044 | 50.54 | 2 | 50.3 | 3.8 | 32.9 | 17.4 |
| 1 3 −2 | 1.7981 | 50.73 | 2 | 69.6 | 7.3 | 26.3 | 11.1 |
| 2 0 2 | 1.7773 | 51.37 | 2 | 61.9 | 5.6 | 25.2 | 9.9 |
| −2 2 3 | 1.7715 | 51.55 | 2 | 76.9 | 8.6 | 28.3 | 12.5 |
| 2 −3 1 | 1.7386 | 52.60 | 2 | 64.2 | 5.7 | 28.7 | 12.4 |
| 2 2 −1 | 1.7313 | 52.84 | 2 | 67.3 | 6.2 | 33.7 | 17.0 |
| 1 2 −4 | 1.7185 | 53.26 | 2 | 64.3 | 5.5 | 23.1 | 7.8 |
| 1 −4 0 | 1.7065 | 53.67 | 2 | 68.7 | 6.2 | 18.1 | 4.8 |
| −2 3 2 | 1.7054 | 53.70 | 2 | 67.4 | 6.0 | 22.5 | 7.4 |
| 1 3 1 | 1.7033 | 53.78 | 2 | 87.8 | 10.1 | 40.2 | 23.5 |
| 2 2 −2 | 1.7005 | 53.87 | 2 | 70.3 | 6.5 | 28.7 | 12.0 |
| 1 −1 4 | 1.6949 | 54.06 | 2 | 73.1 | 6.9 | 13.4 | 2.6 |
| 2 0 −4 | 1.6868 | 54.34 | 2 | 97.0 | 12.1 | 41.8 | 25.0 |
| −1 2 4 | 1.6861 | 54.37 | 2 | 51.5 | 3.4 | 19.2 | 5.3 |
| 1 −4 1 | 1.6826 | 54.49 | 2 | 65.3 | 5.4 | 14.7 | 3.1 |
| 0 4 −1 | 1.6772 | 54.68 | 2 | 81.9 | 8.5 | 40.2 | 22.9 |
| 1 3 −3 | 1.6616 | 55.24 | 2 | 53.2 | 3.5 | 39.0 | 21.2 |
| −1 4 1 | 1.6532 | 55.54 | 2 | 93.1 | 10.6 | 27.1 | 10.1 |
| 1 −2 4 | 1.6233 | 56.66 | 2 | 69.3 | 5.6 | 30.7 | 12.6 |
| 0 4 −2 | 1.6128 | 57.06 | 2 | 85.5 | 8.4 | 26.9 | 9.6 |
| 1 2 3 | 1.6078 | 57.25 | 2 | 52.1 | 3.1 | 20.8 | 5.7 |
| 0 2 4 | 1.6059 | 57.33 | 2 | 40.2 | 1.8 | 19.6 | 5.1 |
| 2 −3 2 | 1.5988 | 57.60 | 2 | 92.9 | 9.7 | 32.6 | 13.8 |
| 0 3 3 | 1.5981 | 57.64 | 2 | 62.9 | 4.4 | 39.7 | 20.5 |
| 0 4 1 | 1.5917 | 57.89 | 2 | 70.7 | 5.6 | 43.9 | 25.0 |
| 1 −4 2 | 1.5903 | 57.94 | 2 | 61.6 | 4.2 | 21.3 | 5.8 |
| 0 3 −4 | 1.5774 | 58.46 | 2 | 69.3 | 5.2 | 23.9 | 7.3 |
| 0 1 −5 | 1.5766 | 58.50 | 2 | 74.2 | 6.0 | 17.5 | 3.9 |
| 2 2 1 | 1.5688 | 58.81 | 2 | 75.9 | 6.2 | 18.9 | 4.5 |
| −2 2 4 | 1.5521 | 59.51 | 2 | 60.8 | 3.9 | 26.0 | 8.4 |
| −1 1 5 | 1.5461 | 59.77 | 2 | 72.5 | 5.4 | 48.6 | 29.1 |
| 2 −2 3 | 1.5447 | 59.82 | 2 | 73.1 | 5.5 | 44.5 | 24.3 |
| 3 0 −1 | 1.5364 | 60.18 | 2 | 18.3 | 0.3 | 21.0 | 5.4 |
| 2 −4 0 | 1.5299 | 60.46 | 2 | 85.4 | 7.3 | 31.9 | 12.3 |
| −3 2 2 | 1.5010 | 61.75 | 2 | 45.6 | 2.0 | 30.8 | 11.1 |
| 3 0 0 | 1.4952 | 62.02 | 2 | 76.3 | 5.5 | 30.1 | 10.6 |
| 0 1 5 | 1.4885 | 62.33 | 2 | 87.4 | 7.2 | 35.1 | 14.2 |
| 1 −3 4 | 1.4813 | 62.67 | 2 | 92.9 | 8.0 | 34.6 | 13.7 |
| 1 4 −1 | 1.4789 | 62.78 | 2 | 58.4 | 3.2 | 28.3 | 9.2 |
| 1 2 −5 | 1.4726 | 63.08 | 2 | 97.8 | 8.8 | 42.8 | 20.8 |
| −3 1 3 | 1.4718 | 63.12 | 2 | 61.3 | 3.4 | 26.6 | 8.0 |
| 0 4 2 | 1.4699 | 63.21 | 2 | 44.5 | 1.8 | 30.9 | 10.8 |
| −1 3 4 | 1.4630 | 63.54 | 2 | 70.7 | 4.5 | 23.5 | 6.2 |
| 2 2 −4 | 1.4629 | 63.54 | 2 | 93.6 | 7.9 | 32.2 | 11.6 |
| 1 −4 3 | 1.4587 | 63.75 | 2 | 46.8 | 2.0 | 29.7 | 9.9 |
| 3 −1 1 | 1.4558 | 63.89 | 2 | 74.3 | 4.9 | 38.2 | 16.3 |
| 3 0 −3 | 1.4533 | 64.01 | 2 | 66.4 | 3.9 | 37.7 | 15.8 |
| 2 3 −1 | 1.4532 | 64.02 | 2 | 56.3 | 2.8 | 30.2 | 10.1 |
| −2 4 2 | 1.4463 | 64.36 | 2 | 98.1 | 8.5 | 44.7 | 22.1 |
| 2 3 −2 | 1.4422 | 64.57 | 2 | 96.4 | 8.1 | 40.2 | 17.7 |
| 3 −2 1 | 1.4354 | 64.91 | 2 | 56.6 | 2.8 | 31.6 | 10.9 |
| 2 2 2 | 1.4269 | 65.35 | 2 | 40.3 | 1.4 | 22.3 | 5.4 |
| 2 1 3 | 1.4231 | 65.54 | 2 | 28.2 | 0.7 | 25.7 | 7.1 |
| −1 2 5 | 1.4230 | 65.55 | 2 | 51.9 | 2.3 | 25.7 | 7.1 |
| 2 3 0 | 1.4162 | 65.90 | 2 | 73.9 | 4.6 | 37.0 | 14.6 |
| 2 −4 2 | 1.4061 | 66.44 | 2 | 44.2 | 1.6 | 37.1 | 14.5 |
| 3 1 0 | 1.3885 | 67.39 | 2 | 50.3 | 2.0 | 28.8 | 8.6 |
| 0 3 4 | 1.3874 | 67.45 | 2 | 93.9 | 7.0 | 37.9 | 14.8 |
| 2 3 −3 | 1.3862 | 67.52 | 2 | 25.8 | 0.5 | 24.4 | 6.1 |
| 1 4 −3 | 1.3856 | 67.55 | 2 | 96.5 | 7.4 | 41.9 | 18.1 |
| 1 −2 5 | 1.3755 | 68.11 | 2 | 34.3 | 0.9 | 46.9 | 22.5 |
| 1 3 3 | 1.3736 | 68.22 | 2 | 72.0 | 4.0 | 29.2 | 8.7 |
| 3 −3 1 | 1.3562 | 69.22 | 2 | 92.0 | 6.4 | 36.7 | 13.5 |
| −2 2 5 | 1.3559 | 69.24 | 2 | 69.5 | 3.6 | 32.5 | 10.5 |
| 3 0 −4 | 1.3523 | 69.45 | 2 | 16.6 | 0.2 | 30.9 | 9.5 |
| −2 4 3 | 1.3460 | 69.82 | 2 | 39.1 | 1.1 | 27.5 | 7.5 |
| 1 0 −6 | 1.3455 | 69.85 | 2 | 38.8 | 1.1 | 31.1 | 9.5 |
| 0 5 −1 | 1.3453 | 69.86 | 2 | 70.5 | 3.7 | 42.0 | 17.4 |

### Limits

As a test, six supercells were drawn from the harmonic phonons' own distribution of displacements, with zero-point motion. This is the rms force that the harmonic constants miss in them, as a share of the whole, at the first of 100, 300 and 600 K where it passes 40%. The test's supercell is smaller than the phonons', and has harmonic constants of its own. A large share need not shift an element's mean frequency much.

| T (K) | All atoms of F2 | N | O | P | V | Se | Yb |
| --- | --- | --- | --- | --- | --- | --- | --- |
| 600 | 39% | 34% | 44% | 27% | 34% | 35% | 38% |

Texture, absorption, anomalous scattering and diffuse scattering are left out. Each ordering is periodic, so lines that come only from its order would be weaker, broader or absent in a disordered sample. The neutron pattern is the nuclei's alone, with no magnetic lines. With the force constants interpolated between the supercell's own wave vectors, F2 has imaginary modes down to 0.54i THz, which are left out of any sum that meets them. At q = (−1/24, −1/12, 1/12) in the conventional cell's reciprocal axes, interpolation gives 0.54i THz, and a supercell that holds that wave vector gives 0.35 THz. So that mode is an artefact of the interpolation. False softness tends to overstate the atoms' thermal motion, and makes other values that hang on the lowest modes less sure. For O in F2 44% of the rms force isn't harmonic at 600 K, so that element's motion is rough from there. No separate long-range electric term is added to the phonons, so the splitting of longitudinal from transverse optical modes is missing at Γ and rough near it.

DFT did not finish relaxing F2, so its peaks' angles, and their shifts in the learned potential's cell, are for a cell that isn't at DFT's minimum.

## Local structure and the atoms' vibrations of polymorph F2

The phonons here are calculated in the learned interatomic potential that was used for the structure search.

Total scattering and X-ray absorption fine structure see distances between atoms, blurred by vibration. Neighbours tend to move together, so the blur is less than their separate motions would give. For two atoms joined by the unit vector d, the mean square relative displacement is σ² = d·U₁·d + d·U₂·d − 2⟨(d·u₁)(d·u₂)⟩, where U is an atom's own mean square displacement and the last term is summed over all the phonons with their phases.

Polymorph F2's values are those of ordering F2-1 (P1, 19 atoms) alone. It stands for 100% of the weight at 300 K, which is its own and that of any other orderings that weren't calculated and are assigned to it. It is periodic, so disorder among the sites isn't included.

### Polymorph F2

The phonons are the learned potential's, from a supercell of 3116 atoms and a mesh of 14×8×8 wave vectors. Distances are those of its static structure, with no thermal expansion.

#### Near contacts

Each row is a set of contacts that symmetry makes equal, in the first shell of its two elements. Two elements are listed if their shortest distance is within 1.25 times the larger of their nearest-neighbour distances. A shell ends at the widest gap in their distances that begins within 1.35 times the shortest. σ² is in Å². The last column is the share of the two atoms' separate motion at 300 K that their moving together removes.

| Pair | Length (Å) | In the primitive cell | σ² at 20 K | σ² at 100 K | σ² at 200 K | σ² at 300 K | σ² at 450 K | σ² at 600 K | Correlation |
| --- | --- | --- | --- | --- | --- | --- | --- | --- | --- |
| N–O | 1.205 | 1 | 0.0015 | 0.0015 | 0.0015 | 0.0015 | 0.0015 | 0.0016 | 94% |
| N–O | 1.252 | 1 | 0.0017 | 0.0017 | 0.0017 | 0.0017 | 0.0018 | 0.0020 | 92% |
| N–O | 1.301 | 1 | 0.0020 | 0.0020 | 0.0020 | 0.0020 | 0.0022 | 0.0024 | 93% |
| P–O | 1.511 | 1 | 0.0015 | 0.0015 | 0.0015 | 0.0015 | 0.0016 | 0.0017 | 90% |
| P–O | 1.514 | 1 | 0.0015 | 0.0015 | 0.0015 | 0.0016 | 0.0017 | 0.0018 | 93% |
| P–O | 1.528 | 1 | 0.0016 | 0.0016 | 0.0016 | 0.0016 | 0.0017 | 0.0019 | 90% |
| P–O | 1.584 | 1 | 0.0018 | 0.0018 | 0.0018 | 0.0019 | 0.0021 | 0.0024 | 94% |
| V–O | 1.569 | 1 | 0.0013 | 0.0013 | 0.0013 | 0.0014 | 0.0014 | 0.0016 | 94% |
| V–O | 1.791 | 1 | 0.0021 | 0.0021 | 0.0023 | 0.0025 | 0.0030 | 0.0036 | 88% |
| V–O | 1.916 | 1 | 0.0023 | 0.0025 | 0.0028 | 0.0034 | 0.0044 | 0.0055 | 79% |
| V–O | 1.920 | 1 | 0.0025 | 0.0026 | 0.0029 | 0.0034 | 0.0043 | 0.0053 | 82% |
| V–O | 1.940 | 1 | 0.0029 | 0.0030 | 0.0034 | 0.0040 | 0.0052 | 0.0066 | 79% |
| Se–O | 1.643 | 1 | 0.0014 | 0.0014 | 0.0015 | 0.0015 | 0.0017 | 0.0019 | 93% |
| Se–O | 1.655 | 1 | 0.0015 | 0.0015 | 0.0015 | 0.0016 | 0.0017 | 0.0020 | 95% |
| Se–O | 1.656 | 1 | 0.0015 | 0.0015 | 0.0015 | 0.0016 | 0.0017 | 0.0020 | 94% |
| Se–O | 1.701 | 1 | 0.0018 | 0.0018 | 0.0019 | 0.0020 | 0.0023 | 0.0028 | 91% |
| Se–O | 1.784 | 1 | 0.0023 | 0.0023 | 0.0026 | 0.0030 | 0.0038 | 0.0047 | 85% |
| Se–O | 1.811 | 1 | 0.0022 | 0.0022 | 0.0024 | 0.0027 | 0.0034 | 0.0042 | 94% |
| Yb–O | 2.190 | 1 | 0.0025 | 0.0027 | 0.0032 | 0.0040 | 0.0054 | 0.0068 | 80% |
| Yb–O | 2.190 | 1 | 0.0023 | 0.0026 | 0.0034 | 0.0044 | 0.0060 | 0.0076 | 79% |
| Yb–O | 2.207 | 1 | 0.0026 | 0.0027 | 0.0034 | 0.0043 | 0.0058 | 0.0074 | 71% |
| Yb–O | 2.217 | 1 | 0.0026 | 0.0029 | 0.0036 | 0.0046 | 0.0063 | 0.0081 | 76% |
| Yb–O | 2.388 | 1 | 0.0034 | 0.0039 | 0.0055 | 0.0073 | 0.0104 | 0.0135 | 68% |
| Yb–O | 2.405 | 1 | 0.0037 | 0.0042 | 0.0057 | 0.0077 | 0.0109 | 0.0141 | 69% |
| Yb–O | 2.563 | 1 | 0.0054 | 0.0081 | 0.0134 | 0.0192 | 0.0280 | 0.0371 | 36% |

Where a shell is narrow, a measurement sees its thermal σ² and the static variance of its lengths added together. By kind, and split at any gap of over 0.2 Å, these are:

| Pair | Contacts in the primitive cell | Mean length (Å) | Static variance (Å²) | Thermal σ² at 20 K (Å²) | At 300 K | Range of lengths (Å) | Range of σ² at 300 K |
| --- | --- | --- | --- | --- | --- | --- | --- |
| N–O | 3 | 1.253 | 0.0015 | 0.0017 | 0.0018 | 1.205 to 1.301 | 0.0015 to 0.0020 |
| P–O | 4 | 1.534 | 0.0009 | 0.0016 | 0.0016 | 1.511 to 1.584 | 0.0015 to 0.0019 |
| V–O from 1.57 Å | 1 | 1.569 | 0.0000 | 0.0013 | 0.0014 | 1.569 to 1.569 | 0.0014 to 0.0014 |
| V–O from 1.79 Å | 4 | 1.892 | 0.0035 | 0.0025 | 0.0033 | 1.791 to 1.940 | 0.0025 to 0.0040 |
| Se–O | 6 | 1.708 | 0.0044 | 0.0018 | 0.0021 | 1.643 to 1.811 | 0.0015 to 0.0030 |
| Yb–O | 7 | 2.309 | 0.0182 | 0.0032 | 0.0073 | 2.190 to 2.563 | 0.0040 to 0.0192 |

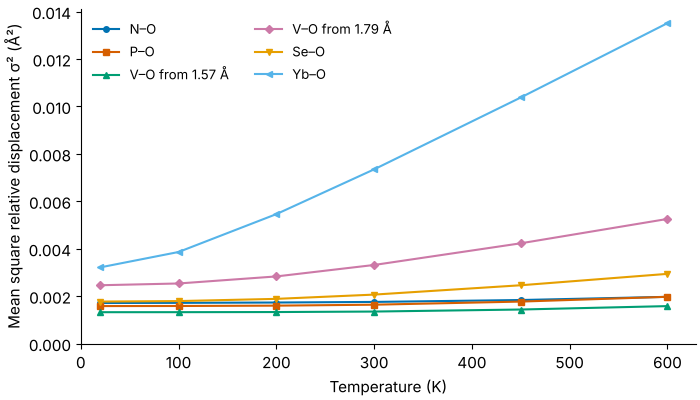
The mean σ² of each kind of near contact in F2. A stiff bond has a small value that rises slowly.

#### Pair distribution

Every pair within 13.5 Å adds a Gaussian of variance σ² at its distance. With ρᵢⱼ(r) the pairs of two elements per Å and per atom, each counted from both of its atoms, ρ the atoms per Å³ and w an element's weight, G(r) = Σ wᵢ·wⱼ·ρᵢⱼ(r)/(⟨w⟩²·r) − 4πr·ρ. Here ρ = 1/13.187. For X-rays w is taken as the atomic number, and for neutrons it is the natural element's scattering length in pymatgen's table. That length is negative for V, whose pairs with the other elements give negative peaks. At 300 K, in 1/Å²:

| r (Å) | X-rays | neutrons |
| --- | --- | --- |
| 1.20 | −0.81 | 0.75 |
| 1.30 | −0.95 | 0.40 |
| 1.40 | −1.30 | −1.23 |
| 1.50 | −0.26 | 0.12 |
| 1.60 | 0.38 | 0.15 |
| 1.70 | 0.41 | 0.35 |
| 1.80 | −0.18 | −0.68 |
| 1.90 | −0.79 | −1.70 |
| 2.00 | −1.49 | −1.90 |
| 2.10 | −0.91 | −0.86 |
| 2.20 | 1.07 | 0.92 |
| 2.30 | −0.66 | −0.96 |
| 2.40 | −0.90 | −0.73 |
| 2.50 | −0.88 | 0.49 |
| 2.60 | −1.22 | 0.38 |
| 2.70 | −1.48 | 0.02 |
| 2.80 | −1.59 | −0.16 |
| 2.90 | −1.15 | 0.34 |
| 3.00 | −0.60 | 0.44 |
| 3.10 | −0.61 | −0.16 |
| 3.20 | −0.38 | −0.20 |
| 3.30 | 0.14 | 0.13 |
| 3.40 | 0.34 | 0.14 |
| 3.50 | 0.14 | 0.02 |
| 3.60 | 2.28 | 0.30 |
| 3.70 | 2.14 | 0.19 |
| 3.80 | 0.69 | 0.01 |
| 3.90 | −0.32 | −0.21 |
| 4.00 | −0.19 | −0.26 |
| 4.10 | −0.11 | −0.38 |
| 4.20 | −0.27 | −0.55 |
| 4.30 | −0.29 | −0.69 |
| 4.40 | 0.20 | −0.24 |
| 4.50 | 0.92 | 0.53 |
| 4.60 | 2.01 | 1.46 |
| 4.70 | 2.55 | 1.88 |
| 4.80 | 1.19 | 1.15 |
| 4.90 | −0.12 | 0.40 |
| 5.00 | −0.13 | 0.31 |
| 5.10 | −0.06 | 0.29 |
| 5.20 | −0.68 | 0.02 |
| 5.30 | −1.31 | −0.38 |
| 5.40 | −1.37 | −0.71 |
| 5.50 | −1.04 | −0.86 |
| 5.60 | −1.02 | −0.89 |
| 5.70 | −1.13 | −0.77 |
| 5.80 | −0.79 | −0.47 |
| 5.90 | −0.02 | −0.01 |
| 6.00 | 0.48 | 0.19 |
| 6.10 | 0.17 | −0.04 |
| 6.20 | −0.09 | −0.39 |
| 6.30 | 0.19 | −0.73 |
| 6.40 | −0.02 | −0.94 |
| 6.50 | −0.64 | −0.97 |
| 6.60 | −1.42 | −0.80 |
| 6.70 | −1.55 | −0.36 |
| 6.80 | −0.23 | 0.40 |
| 6.90 | 0.66 | 0.86 |
| 7.00 | 0.11 | 0.81 |
| 7.10 | 0.40 | 0.95 |
| 7.20 | 1.31 | 1.14 |
| 7.30 | 1.93 | 1.17 |
| 7.40 | 2.23 | 1.01 |
| 7.50 | 1.34 | 0.41 |
| 7.60 | −0.15 | −0.28 |
| 7.70 | −1.10 | −0.57 |
| 7.80 | −1.35 | −0.53 |
| 7.90 | −0.89 | −0.28 |
| 8.00 | −0.50 | −0.09 |

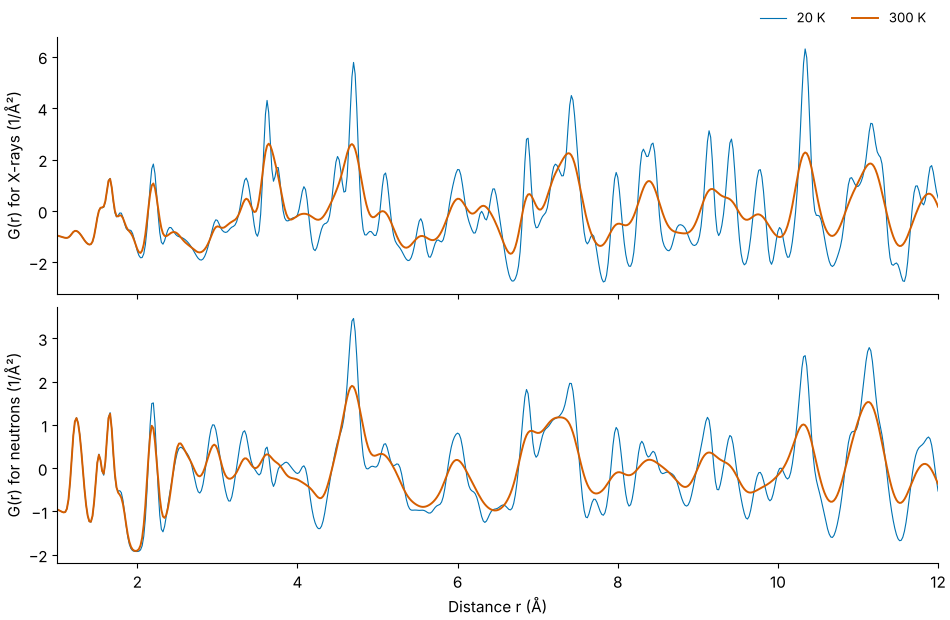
The reduced pair distribution function of F2 at 20 and 300 K, weighted for X-rays and for neutrons. The peaks' widths come from harmonic vibration alone, with no instrument's blur.

#### Kinetic energies and isotopes

An atom's kinetic energy K is half of its share of every mode's energy, and its mean force constant is its mass times its mean square angular frequency. K exceeds the classical 3kT/2 by an amount that, when hot, goes as the force constant over the mass, so among one element's sites the stiffest draws the heavy isotopes most. Modes too soft to count elsewhere are given their classical energy here. For a nominal isotope one unit heavier than the element's mean mass m, whether or not it has one, ln β = (K/kT − 3/2)/(m + 1), to first order in the mass. For the first site below at 300 K that is (96.042/25.852 − 1.5)/(14.01 + 1) = 147.60×10⁻³. Between two phases at equilibrium the difference of their 1000 ln β is the vibrational part of the fractionation, per thousand. In the heaviest elements the nucleus's size matters more.

| Element | Atoms | Nearest neighbour (Å) | K at 20 K (meV) | K at 300 K | K at 600 K | Force constant (N/m) | 1000 ln β at 300 K | At 600 K |
| --- | --- | --- | --- | --- | --- | --- | --- | --- |
| N | 1 | 1.205 | 88.838 | 96.042 | 115.466 | 983 | 147.60 | 48.86 |
| O | 1 | 1.252 | 46.817 | 62.101 | 91.810 | 399 | 53.07 | 16.22 |
| O | 1 | 1.511 | 48.916 | 61.560 | 91.080 | 372 | 51.84 | 15.39 |
| O | 1 | 1.701 | 43.261 | 56.054 | 87.154 | 254 | 39.31 | 10.92 |
| O | 1 | 1.655 | 41.083 | 56.077 | 87.461 | 266 | 39.37 | 11.27 |
| O | 1 | 1.569 | 40.664 | 57.221 | 88.610 | 305 | 41.97 | 12.58 |
| O | 1 | 1.301 | 44.529 | 59.792 | 89.999 | 341 | 47.82 | 14.16 |
| O | 1 | 1.514 | 49.461 | 61.962 | 91.337 | 379 | 52.76 | 15.68 |
| O | 1 | 1.528 | 49.584 | 62.030 | 91.235 | 373 | 52.91 | 15.56 |
| O | 1 | 1.205 | 45.073 | 62.995 | 93.050 | 450 | 55.11 | 17.63 |
| O | 1 | 1.643 | 41.524 | 56.822 | 88.023 | 283 | 41.06 | 11.91 |
| O | 1 | 1.784 | 40.296 | 54.401 | 86.238 | 230 | 35.55 | 9.88 |
| O | 1 | 1.584 | 47.662 | 59.888 | 89.576 | 322 | 48.04 | 13.68 |
| O | 1 | 1.656 | 40.991 | 56.076 | 87.447 | 266 | 39.36 | 11.25 |
| P | 1 | 1.511 | 60.126 | 70.250 | 96.508 | 1014 | 38.07 | 11.46 |
| V | 1 | 1.569 | 34.954 | 52.238 | 85.219 | 656 | 10.02 | 2.85 |
| Se | 1 | 1.643 | 24.245 | 46.298 | 81.708 | 542 | 3.64 | 1.00 |
| Se | 1 | 1.655 | 24.116 | 46.852 | 82.066 | 592 | 3.91 | 1.09 |
| Yb | 1 | 2.190 | 11.718 | 40.402 | 78.391 | 232 | 0.36 | 0.09 |

### Limits

As a test, six supercells were drawn from the harmonic phonons' own distribution of displacements, with zero-point motion. This is the rms force that the harmonic constants miss in them, as a share of the whole, at the first of 100, 300 and 600 K where it passes 40%. The test's supercell is smaller than the phonons', and has harmonic constants of its own. A large share need not shift an element's mean frequency much.

| T (K) | All atoms of F2 | N | O | P | V | Se | Yb |
| --- | --- | --- | --- | --- | --- | --- | --- |
| 600 | 39% | 34% | 44% | 27% | 34% | 35% | 38% |

The motion is harmonic, so the peaks are symmetric. These values have no error bar of their own. With the force constants interpolated between the supercell's own wave vectors, F2 has imaginary modes down to 0.54i THz, which are left out of any sum that meets them. At q = (−1/24, −1/12, 1/12) in the conventional cell's reciprocal axes, interpolation gives 0.54i THz, and a supercell that holds that wave vector gives 0.35 THz. So that mode is an artefact of the interpolation. False softness tends to overstate the atoms' thermal motion, and makes other values that hang on the lowest modes less sure. The potential has no spins, so magnetic order, its heat capacity and its coupling to the lattice are left out. For O in F2 44% of the rms force isn't harmonic at 600 K, so that element's motion is rough from there. No separate long-range electric term is added to the phonons, so the splitting of longitudinal from transverse optical modes is missing at Γ and rough near it.

## Optical properties of YbVPSe2NO13 in polymorph F2

Values are for ordering F2-1 (P1) alone. It stands for 100% of this polymorph's weight at 300 K, which includes any orderings that have no DFT of their own.

#### Set-up

The cell has 19 atoms, and these vectors in Å, which fix the axes x, y and z and all fractional coordinates: a₁ = (4.6941, 0.0020, 0.0105); a₂ = (-1.5268, 6.7265, 0.0005); a₃ = (-2.0649, -1.1439, 7.8759). The ground state is that of r²SCAN+rVV10 in VASP, at 600 eV on a 5×4×3 mesh, with 137 valence electrons. A Hubbard U − J of 5.1 eV on the f shell of Yb is added, as calculated in VASP for this composition, chosen within the range tried to match HSE06's moment, and the structure is kept as it was relaxed, without a U and with the relaxation's own spins. The spins are parallel, as in the relaxation, which need not be the lowest order.

```
       N       E                     dE             d eps       ncg     rms          rms(c)
DAV:   1    -0.203739862489E+03   -0.20374E+03   -0.93080E-04 20106   0.277E-01    0.520E-01
DAV:   2    -0.203739861340E+03    0.11492E-05   -0.31083E-05 10358   0.858E-02    0.464E-01
DAV:   3    -0.203739862160E+03   -0.81983E-06   -0.23227E-05  9792   0.303E-01    0.198E-01
DAV:   4    -0.203739870219E+03   -0.80590E-05   -0.20344E-05  8112   0.170E-01    0.940E-02
DAV:   5    -0.203739857171E+03    0.13048E-04   -0.23229E-05  8912   0.165E-01
   1 F= -.20373986E+03 E0= -.20373986E+03  d E =-.105278E-15  mag=     1.0000
```

Its density was then held while many empty bands were found on other meshes. ε₂ is the sum of the squared dipoles of all the vertical transitions at each energy, integrated by tetrahedra, and ε₁ follows from it by the Kramers–Kronig relation. This treats electrons and holes as independent, so it has no excitons, no local fields and no transitions that need a phonon. These are the optical run's main settings.

```
ENCUT = 600
NBANDS = 154
ISMEAR = -5
SIGMA = 0.03
ISPIN = 2
LDAU = True
LDAUL = -1 -1 -1 -1 -1 3
LDAUU = 0.0 0.0 0.0 0.0 0.0 5.1
METAGGA = R2SCAN
LUSE_VDW = True
BPARAM = 11.95
CPARAM = 0.0093
ICHARG = 11
LOPTICS = True
OMEGAMAX = 120
NEDOS = 12001
CSHIFT = 1e-06
```

#### Convergence

On the 4×3×3 mesh VASP's real part begins with the static tensor:

```
  frequency dependent      REAL DIELECTRIC FUNCTION (independent particle, no local field effects) density-density
     E(ev)        X           Y           Z          XY          YZ          ZX
    0.000000    4.068504    3.590327    3.905476   -0.012498    0.065458   -0.029298
```

On the 6×4×4 mesh VASP's real part begins with the static tensor:

```
  frequency dependent      REAL DIELECTRIC FUNCTION (independent particle, no local field effects) density-density
     E(ev)        X           Y           Z          XY          YZ          ZX
    0.000000    4.068796    3.587745    3.902887   -0.012293    0.066099   -0.030090
```

| Mesh | Distinct points | Bands | Complete to (eV) | Least direct gap (eV) | ε₁(0) along x | Along y | Along z | Mean |
| --- | --- | --- | --- | --- | --- | --- | --- | --- |
| 4×3×3 | 19 | 160 | 28.05 | 2.514 | 4.069 | 3.590 | 3.905 | 3.855 |
| 6×4×4 | 52 | 160 | 28.02 | 2.514 | 4.069 | 3.588 | 3.903 | 3.853 |

A run is complete up to its top band's lowest level, measured from the valence top. VASP rounds the number of bands up to suit its processors, so two meshes can have unlike numbers. The finer mesh is the one used from here on. As a check, the static limit was also summed directly from the dipoles at the mesh's points, as ε = 1 + (8π e²/V) Σ w r²/ΔE, where r² is the squared dipole as a mean over x, y and z, with e² = 14.400 eV Å, V = 248.87 Å³ and w each point's weight with its spins. That gives 3.854, against 3.853 from VASP. Up to 26 eV, where both runs are complete, this sum is 3.760 on the coarser mesh and 3.759 on the finer. The table shows how this sum and the oscillator strengths build up with the transitions' energy.

| Up to (eV) | ε₁(0) so far | Electrons' worth of strength |
| --- | --- | --- |
| 3 | 1.062 | 0.09 |
| 4 | 1.270 | 0.55 |
| 5 | 1.505 | 1.42 |
| 6 | 1.885 | 3.52 |
| 7 | 2.200 | 5.90 |
| 8 | 2.430 | 8.23 |
| 9 | 2.634 | 10.88 |
| 10 | 2.780 | 13.25 |
| 12 | 3.040 | 19.00 |
| 14 | 3.232 | 24.80 |
| 16 | 3.380 | 30.80 |
| 18 | 3.512 | 37.68 |
| 20 | 3.609 | 43.90 |
| 22 | 3.678 | 49.41 |
| 24 | 3.726 | 53.96 |
| 26 | 3.759 | 57.70 |
| 28 | 3.783 | 60.80 |
| 30 | 3.800 | 63.33 |
| all | 3.854 | 75.89 |

A complete set of bands would give about the cell's 137 electrons, so 61 are missing, all in transitions above 28.02 eV. One electron's strength at the energy ΔE adds (4π e² ħ²/mV)/ΔE² = 5.54 eV²/ΔE² to the static permittivity. So the permittivity here is too low, by at most 61 × 5.54/28.02² = 0.43, and by less as far as those transitions lie higher.

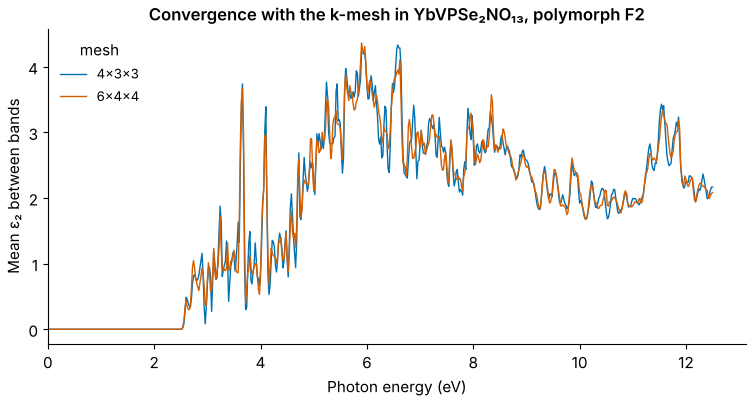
The mean ε₂ of transitions between bands on each k-mesh, as calculated, with no shift and no further smoothing.

#### The gap

The band edges were sought on the finer mesh and in a further run at the held density, at Γ and at the points where the band edges lay without a U. These are VASP's levels in eV round the gap, where the edges and the least direct gap lie.

```
 spin component 2
 k-point     7 :       0.3333    0.2500    0.0000
  band No.  band energies     occupation
     67       1.2451      1.00000
     68       1.4580      1.00000
     69       3.9843      0.00000
     70       4.5233      0.00000
 spin component 1
 k-point     1 :       0.5000    0.0000    0.0000
  band No.  band energies     occupation
     68       1.2708      1.00000
     69       1.4328      1.00000
     70       3.9511      0.00000
     71       5.0672      0.00000
 spin component 2
 k-point     1 :       0.5000    0.0000    0.0000
  band No.  band energies     occupation
     67       1.2640      1.00000
     68       1.4375      1.00000
     69       3.9512      0.00000
     70       4.5422      0.00000
```

So r²SCAN+rVV10+U has the valence top at (0.333, 0.25, 0), spin 2 and the conduction bottom at (0.5, 0, 0), spin 1, and its gap is 3.9511 − 1.4580 = 2.493 eV. The least direct gap is 2.514 eV, at (0.5, 0, 0), spin 2.

A semilocal functional tends to make gaps too narrow, so the levels were calculated again in the hybrid HSE06, with no U. A gap needs fewer k-points than a spectrum does. It was run at 500 eV on a 3×2×2 mesh, with the points where the band edges lay without a U added at no weight where the mesh lacks them. r²SCAN+U was run first with the same settings and no rVV10, to give the starting orbitals and a gap to compare with.

```
 spin component 1
 k-point     1 :       0.0000    0.0000    0.0000
  band No.  band energies     occupation
     68       1.1774      1.00000
     69       1.3141      1.00000
     70       4.1347      0.00000
     71       5.0741      0.00000
 k-point     2 :       0.3333    0.0000    0.0000
  band No.  band energies     occupation
     68       1.2252      1.00000
     69       1.4564      1.00000
     70       4.0108      0.00000
     71       5.0561      0.00000
 k-point     3 :       0.0000    0.5000    0.0000
  band No.  band energies     occupation
     68       1.1440      1.00000
     69       1.4091      1.00000
     70       4.1155      0.00000
     71       5.0672      0.00000
 k-point     4 :       0.3333    0.5000    0.0000
  band No.  band energies     occupation
     68       1.2075      1.00000
     69       1.4574      1.00000
     70       4.0230      0.00000
     71       5.0510      0.00000
 k-point     5 :       0.0000    0.0000    0.5000
  band No.  band energies     occupation
     68       1.2166      1.00000
     69       1.3776      1.00000
     70       4.1325      0.00000
     71       5.0867      0.00000
 k-point     6 :       0.3333    0.0000    0.5000
  band No.  band energies     occupation
     68       1.2417      1.00000
     69       1.3639      1.00000
     70       4.0149      0.00000
     71       5.0520      0.00000
 k-point     7 :       0.0000    0.5000    0.5000
  band No.  band energies     occupation
     68       1.2425      1.00000
     69       1.3725      1.00000
     70       4.1120      0.00000
     71       5.0717      0.00000
 k-point     8 :       0.3333    0.5000    0.5000
  band No.  band energies     occupation
     68       1.1918      1.00000
     69       1.3716      1.00000
     70       4.0266      0.00000
     71       5.0544      0.00000
 k-point     9 :       0.4000    0.0000    0.0000
  band No.  band energies     occupation
     68       1.2591      1.00000
     69       1.4512      1.00000
     70       3.9824      0.00000
     71       5.0660      0.00000
 k-point    10 :      -0.5000    0.5000    0.5000
  band No.  band energies     occupation
     68       1.2092      1.00000
     69       1.4030      1.00000
     70       4.0055      0.00000
     71       5.0679      0.00000
 spin component 2
 k-point     1 :       0.0000    0.0000    0.0000
  band No.  band energies     occupation
     67       1.1625      1.00000
     68       1.3178      1.00000
     69       4.1332      0.00000
     70       4.5222      0.00000
 k-point     2 :       0.3333    0.0000    0.0000
  band No.  band energies     occupation
     67       1.2172      1.00000
     68       1.4607      1.00000
     69       4.0110      0.00000
     70       4.5335      0.00000
 k-point     3 :       0.0000    0.5000    0.0000
  band No.  band energies     occupation
     67       1.1440      1.00000
     68       1.4133      1.00000
     69       4.1159      0.00000
     70       4.4848      0.00000
 k-point     4 :       0.3333    0.5000    0.0000
  band No.  band energies     occupation
     67       1.2101      1.00000
     68       1.4602      1.00000
     69       4.0211      0.00000
     70       4.5019      0.00000
 k-point     5 :       0.0000    0.0000    0.5000
  band No.  band energies     occupation
     67       1.2189      1.00000
     68       1.3825      1.00000
     69       4.1289      0.00000
     70       4.5264      0.00000
 k-point     6 :       0.3333    0.0000    0.5000
  band No.  band energies     occupation
     67       1.2458      1.00000
     68       1.3692      1.00000
     69       4.0149      0.00000
     70       4.5307      0.00000
 k-point     7 :       0.0000    0.5000    0.5000
  band No.  band energies     occupation
     67       1.2365      1.00000
     68       1.3752      1.00000
     69       4.1118      0.00000
     70       4.4874      0.00000
 k-point     8 :       0.3333    0.5000    0.5000
  band No.  band energies     occupation
     67       1.1918      1.00000
     68       1.3747      1.00000
     69       4.0245      0.00000
     70       4.5000      0.00000
 k-point     9 :       0.4000    0.0000    0.0000
  band No.  band energies     occupation
     67       1.2508      1.00000
     68       1.4559      1.00000
     69       3.9826      0.00000
     70       4.5358      0.00000
 k-point    10 :      -0.5000    0.5000    0.5000
  band No.  band energies     occupation
     67       1.2099      1.00000
     68       1.4058      1.00000
     69       4.0040      0.00000
     70       4.4998      0.00000
```

Its gap is 3.9824 − 1.4607 = 2.522 eV, and its least direct gap among these few points 2.527 eV. The hybrid then took these settings and cycles.

```
ENCUT = 500
NBANDS = 80
ISPIN = 2
GGA = PE
LHFCALC = True
HFSCREEN = 0.20787
PRECFOCK = Fast
```

```
       N       E                     dE             d eps       ncg     rms          rms(c)
DAV:   1    -0.165064355270E+03   -0.16506E+03   -0.24782E+00  5632   0.246E+01    0.134E+01
DAV:   2    -0.165035036010E+03    0.29319E-01   -0.34696E-01  6080   0.104E+01    0.140E+01
DAV:   3    -0.165049003513E+03   -0.13968E-01   -0.10966E-01  6344   0.378E+00    0.118E+01
DAV:   4    -0.165043125576E+03    0.58779E-02   -0.29750E-02  6184   0.184E+00    0.932E+00
DAV:   5    -0.165044328264E+03   -0.12027E-02   -0.76152E-03  6024   0.710E-01    0.691E+00
DAV:   6    -0.165043054054E+03    0.12742E-02   -0.76625E-04  3104   0.708E-01    0.516E+00
DAV:   7    -0.165042926119E+03    0.12793E-03   -0.14322E-03  3144   0.443E-01
   1 F= -.16504293E+03 E0= -.16504293E+03  d E =-.296117E-15  mag=     1.0000
```

These are its levels at every point that was run.

```
 spin component 1
 k-point     1 :       0.0000    0.0000    0.0000
  band No.  band energies     occupation
     68       0.3881      1.00000
     69       0.6705      1.00000
     70       4.6898      0.00000
     71       5.5362      0.00000
 k-point     2 :       0.3333    0.0000    0.0000
  band No.  band energies     occupation
     68       0.5436      1.00000
     69       0.7943      1.00000
     70       4.5427      0.00000
     71       5.5090      0.00000
 k-point     3 :       0.0000    0.5000    0.0000
  band No.  band energies     occupation
     68       0.4165      1.00000
     69       0.7643      1.00000
     70       4.6702      0.00000
     71       5.5275      0.00000
 k-point     4 :       0.3333    0.5000    0.0000
  band No.  band energies     occupation
     68       0.5281      1.00000
     69       0.7981      1.00000
     70       4.5585      0.00000
     71       5.5035      0.00000
 k-point     5 :       0.0000    0.0000    0.5000
  band No.  band energies     occupation
     68       0.4411      1.00000
     69       0.7158      1.00000
     70       4.6871      0.00000
     71       5.5496      0.00000
 k-point     6 :       0.3333    0.0000    0.5000
  band No.  band energies     occupation
     68       0.5568      1.00000
     69       0.7062      1.00000
     70       4.5471      0.00000
     71       5.5082      0.00000
 k-point     7 :       0.0000    0.5000    0.5000
  band No.  band energies     occupation
     68       0.5279      1.00000
     69       0.7167      1.00000
     70       4.6662      0.00000
     71       5.5326      0.00000
 k-point     8 :       0.3333    0.5000    0.5000
  band No.  band energies     occupation
     68       0.5206      1.00000
     69       0.7228      1.00000
     70       4.5623      0.00000
     71       5.5108      0.00000
 k-point     9 :       0.4000    0.0000    0.0000
  band No.  band energies     occupation
     68       0.5818      1.00000
     69       0.7904      1.00000
     70       4.5100      0.00000
     71       5.5227      0.00000
 k-point    10 :      -0.5000    0.5000    0.5000
  band No.  band energies     occupation
     68       0.5249      1.00000
     69       0.7626      1.00000
     70       4.5356      0.00000
     71       5.5309      0.00000
 spin component 2
 k-point     1 :       0.0000    0.0000    0.0000
  band No.  band energies     occupation
     67       0.3768      1.00000
     68       0.6750      1.00000
     69       4.6866      0.00000
     70       5.0073      0.00000
 k-point     2 :       0.3333    0.0000    0.0000
  band No.  band energies     occupation
     67       0.5365      1.00000
     68       0.8001      1.00000
     69       4.5430      0.00000
     70       5.0196      0.00000
 k-point     3 :       0.0000    0.5000    0.0000
  band No.  band energies     occupation
     67       0.4143      1.00000
     68       0.7690      1.00000
     69       4.6706      0.00000
     70       4.9576      0.00000
 k-point     4 :       0.3333    0.5000    0.0000
  band No.  band energies     occupation
     67       0.5306      1.00000
     68       0.8009      1.00000
     69       4.5559      0.00000
     70       4.9790      0.00000
 k-point     5 :       0.0000    0.0000    0.5000
  band No.  band energies     occupation
     67       0.4473      1.00000
     68       0.7220      1.00000
     69       4.6811      0.00000
     70       5.0130      0.00000
 k-point     6 :       0.3333    0.0000    0.5000
  band No.  band energies     occupation
     67       0.5610      1.00000
     68       0.7130      1.00000
     69       4.5471      0.00000
     70       5.0162      0.00000
 k-point     7 :       0.0000    0.5000    0.5000
  band No.  band energies     occupation
     67       0.5294      1.00000
     68       0.7168      1.00000
     69       4.6656      0.00000
     70       4.9603      0.00000
 k-point     8 :       0.3333    0.5000    0.5000
  band No.  band energies     occupation
     67       0.5200      1.00000
     68       0.7261      1.00000
     69       4.5590      0.00000
     70       4.9771      0.00000
 k-point     9 :       0.4000    0.0000    0.0000
  band No.  band energies     occupation
     67       0.5734      1.00000
     68       0.7968      1.00000
     69       4.5103      0.00000
     70       5.0224      0.00000
 k-point    10 :      -0.5000    0.5000    0.5000
  band No.  band energies     occupation
     67       0.5244      1.00000
     68       0.7657      1.00000
     69       4.5331      0.00000
     70       4.9766      0.00000
```

The valence top lies at (0.333, 0.5, 0) in spin 2 and the conduction bottom at (0.4, 0, 0) in spin 1, so the gap is 4.5100 − 0.8009 = 3.709 eV. Among these points the least direct gap is 3.713 eV, at (0.4, 0, 0). At the same settings the hybrid thus changes the gap by +1.187 eV. Those settings, with no rVV10, a lower cutoff and fewer points, take the gap from r²SCAN+rVV10+U's 2.493 to 2.522 eV, which no error bar here covers. Against the gap of the spectrum's own bands, HSE06's lies 3.7091 − 2.4931 = 1.2160 eV higher. Moving all their empty levels up by that puts their least direct gap at 2.514 + 1.216 = 3.73 eV.

These are the gaps within each spin, from the levels of those two runs.

| Spin | r²SCAN+U (eV) | HSE06 (eV) | Change |
| --- | --- | --- | --- |
| 1 | 2.525 | 3.712 | +1.187 |
| 2 | 2.522 | 3.709 | +1.187 |

For an error bar both were run again on a 2×2×2 mesh. First r²SCAN+U, then HSE06:

```
 spin component 2
 k-point     9 :       0.4000    0.0000    0.0000
  band No.  band energies     occupation
     67       1.2532      1.00000
     68       1.4552      1.00000
     69       3.9834      0.00000
     70       4.5329      0.00000
 spin component 1
 k-point     2 :       0.5000    0.0000    0.0000
  band No.  band energies     occupation
     68       1.2822      1.00000
     69       1.4437      1.00000
     70       3.9657      0.00000
     71       5.0777      0.00000
```

```
 spin component 2
 k-point     9 :       0.4000    0.0000    0.0000
  band No.  band energies     occupation
     67       0.5717      1.00000
     68       0.7943      1.00000
     69       4.5136      0.00000
     70       5.0196      0.00000
 spin component 1
 k-point     2 :       0.5000    0.0000    0.0000
  band No.  band energies     occupation
     68       0.6031      1.00000
     69       0.7820      1.00000
     70       4.4953      0.00000
     71       5.5420      0.00000
```

Here the gaps are 3.9657 − 1.4552 = 2.510 eV and 4.4953 − 0.7943 = 3.701 eV, so the hybrid's change is +1.191 eV. HSE06's gaps on the two meshes differ by |3.7091 − 3.7010| = 0.0081 eV.

Heavy atoms' orbitals make up part of the band edges, so r²SCAN+U was also run with spinors and spin–orbit coupling, self-consistently on a 3×2×2 mesh with the points where the band edges lay without a U added, and with the spins along z. Without the coupling it gave edges that are already printed above. These are the edges with it, where each level holds one electron.

```
 k-point     3 :      -0.3333    0.0000    0.0000
  band No.  band energies     occupation
    134       1.2146      1.00000
    135       1.2229      1.00000
    136       1.4534      1.00000
    137       1.4613      1.00000
    138       4.0044      0.00000
    139       4.0110      0.00000
    140       4.5579      0.00000
    141       5.0427      0.00000
 k-point    13 :       0.4000    0.0000    0.0000
  band No.  band energies     occupation
    134       1.2485      1.00000
    135       1.2582      1.00000
    136       1.4490      1.00000
    137       1.4538      1.00000
    138       3.9770      0.00000
    139       3.9816      0.00000
    140       4.5642      0.00000
    141       5.0547      0.00000
```

The gap goes from 3.9824 − 1.4607 = 2.522 eV to 3.9770 − 1.4613 = 2.516 eV, a change of -0.006 eV. Added to HSE06's gap, that gives 3.70 eV. The spectrum below leaves the coupling out.

#### Which transitions are allowed

A transition's oscillator strength along an axis is f = ΔE |r|² / (ħ²/2m), with r the dipole between its two states, read from VASP's file WAVEDER. It is added up over degenerate levels, for one spin. ħ²/2m is 3.810 eV Å². Here and below, physical constants are CODATA's. V1 is the highest filled band and C1 the lowest empty one. Here a transition counts as allowed if f reaches 0.05 along some axis, as forbidden if it stays under 0.001, and as weak in between. These are the lowest at the points of the further run, among those from at most the 11 highest filled bands to at most the 7 lowest empty ones, with r²SCAN+rVV10+U's own energies.

At (0.5, 0, 0):

| ΔE (eV) | Spin | From | To | r² along x, y, z (Å²) | f along x | f along y | f along z | Kind |
| --- | --- | --- | --- | --- | --- | --- | --- | --- |
| 2.514 | 2 | V1 (O p 81%) | C1 (V d 79% and O p 15%) | 0.0059, 0.0004, 0.0003 | 0.0039 | 0.0002 | 0.0002 | weak |
| 2.518 | 1 | V1 (O p 82%) | C1 (V d 79% and O p 15%) | 0.0074, 0.0006, 0.0003 | 0.0049 | 0.0004 | 0.0002 | weak |
| 2.680 | 1 | V2 (O p 86%) | C1 (V d 79% and O p 15%) | 0.1728, 0.0011, 0.0008 | 0.1216 | 0.0008 | 0.0006 | allowed |
| 2.687 | 2 | V2 (O p 86%) | C1 (V d 79% and O p 15%) | 0.1747, 0.0018, 0.0007 | 0.1232 | 0.0012 | 0.0005 | allowed |
| 3.037 | 2 | V3 (O p 95%) | C1 (V d 79% and O p 15%) | 0.0253, 0.0490, 0.0061 | 0.0201 | 0.0391 | 0.0049 | weak |
| 3.045 | 1 | V3 (O p 95%) | C1 (V d 79% and O p 15%) | 0.0268, 0.0475, 0.0058 | 0.0214 | 0.0380 | 0.0046 | weak |
| 3.095 | 1 | V4 (O p 94%) | C1 (V d 79% and O p 15%) | 0.0574, 0.0240, 0.0030 | 0.0467 | 0.0195 | 0.0024 | weak |
| 3.103 | 2 | V4 (O p 94%) | C1 (V d 79% and O p 15%) | 0.0871, 0.0074, 0.0001 | 0.0709 | 0.0060 | 0.0001 | allowed |
| 3.105 | 2 | V1 (O p 81%) | C2 (Yb f 98%) | 0.0062, 0.0088, 0.0000 | 0.0050 | 0.0071 | 0.0000 | weak |
| 3.137 | 1 | V5 (O p 97%) | C1 (V d 79% and O p 15%) | 0.0473, 0.0285, 0.0186 | 0.0389 | 0.0235 | 0.0153 | weak |
| 3.151 | 2 | V5 (O p 97%) | C1 (V d 79% and O p 15%) | 0.0183, 0.0413, 0.0236 | 0.0151 | 0.0342 | 0.0195 | weak |
| 3.178 | 2 | V6 (O p 92%) | C1 (V d 79% and O p 15%) | 0.0024, 0.0080, 0.0004 | 0.0020 | 0.0066 | 0.0004 | weak |

At (0.4, 0, 0):

| ΔE (eV) | Spin | From | To | r² along x, y, z (Å²) | f along x | f along y | f along z | Kind |
| --- | --- | --- | --- | --- | --- | --- | --- | --- |
| 2.525 | 2 | V1 (O p 82%) | C1 (V d 79% and O p 15%) | 0.0056, 0.0011, 0.0026 | 0.0037 | 0.0007 | 0.0017 | weak |
| 2.529 | 1 | V1 (O p 82%) | C1 (V d 79% and O p 15%) | 0.0062, 0.0013, 0.0025 | 0.0041 | 0.0009 | 0.0016 | weak |
| 2.721 | 1 | V2 (O p 86%) | C1 (V d 79% and O p 15%) | 0.1457, 0.0146, 0.0021 | 0.1040 | 0.0104 | 0.0015 | allowed |
| 2.728 | 2 | V2 (O p 86%) | C1 (V d 79% and O p 15%) | 0.1472, 0.0142, 0.0019 | 0.1053 | 0.0102 | 0.0014 | allowed |
| 3.038 | 2 | V3 (O p 95%) | C1 (V d 79% and O p 15%) | 0.0237, 0.0272, 0.0027 | 0.0189 | 0.0217 | 0.0022 | weak |
| 3.044 | 1 | V3 (O p 95%) | C1 (V d 79% and O p 15%) | 0.0217, 0.0195, 0.0017 | 0.0173 | 0.0156 | 0.0014 | weak |
| 3.096 | 2 | V1 (O p 82%) | C2 (Yb f 98%) | 0.0050, 0.0088, 0.0002 | 0.0040 | 0.0072 | 0.0001 | weak |
| 3.104 | 1 | V4 (O p 94%) | C1 (V d 79% and O p 15%) | 0.0191, 0.0601, 0.0193 | 0.0155 | 0.0490 | 0.0158 | weak |
| 3.119 | 2 | V4 (O p 94%) | C1 (V d 79% and O p 15%) | 0.0288, 0.0474, 0.0186 | 0.0236 | 0.0388 | 0.0152 | weak |
| 3.159 | 1 | V5 (O p 95%) | C1 (V d 79% and O p 15%) | 0.0650, 0.0006, 0.0026 | 0.0539 | 0.0005 | 0.0021 | allowed |
| 3.161 | 2 | V5 (O p 95%) | C1 (V d 79% and O p 15%) | 0.0490, 0.0015, 0.0031 | 0.0407 | 0.0013 | 0.0026 | weak |
| 3.231 | 2 | V6 (O p 92%) | C1 (V d 79% and O p 15%) | 0.0140, 0.0167, 0.0047 | 0.0119 | 0.0142 | 0.0040 | weak |

At (-0.5, 0.5, 0.5):

| ΔE (eV) | Spin | From | To | r² along x, y, z (Å²) | f along x | f along y | f along z | Kind |
| --- | --- | --- | --- | --- | --- | --- | --- | --- |
| 2.597 | 2 | V1 (O p 81%) | C1 (V d 79% and O p 16%) | 0.0821, 0.0044, 0.0001 | 0.0559 | 0.0030 | 0.0001 | allowed |
| 2.601 | 1 | V1 (O p 81%) | C1 (V d 79% and O p 16%) | 0.0829, 0.0039, 0.0002 | 0.0566 | 0.0027 | 0.0001 | allowed |
| 2.793 | 2 | V2 (O p 87%) | C1 (V d 79% and O p 16%) | 0.0430, 0.0391, 0.0053 | 0.0315 | 0.0287 | 0.0039 | weak |
| 2.795 | 1 | V2 (O p 87%) | C1 (V d 79% and O p 16%) | 0.0427, 0.0383, 0.0054 | 0.0313 | 0.0281 | 0.0040 | weak |
| 2.952 | 2 | V3 (O p 95%) | C1 (V d 79% and O p 16%) | 0.0184, 0.0017, 0.0003 | 0.0143 | 0.0013 | 0.0002 | weak |
| 2.953 | 1 | V3 (O p 95%) | C1 (V d 79% and O p 16%) | 0.0167, 0.0021, 0.0004 | 0.0129 | 0.0016 | 0.0003 | weak |
| 3.085 | 2 | V4 (O p 94%) | C1 (V d 79% and O p 16%) | 0.0001, 0.0088, 0.0016 | 0.0001 | 0.0071 | 0.0013 | weak |
| 3.090 | 1 | V4 (O p 95%) | C1 (V d 79% and O p 16%) | 0.0001, 0.0069, 0.0010 | 0.0001 | 0.0056 | 0.0008 | weak |
| 3.112 | 2 | V1 (O p 81%) | C2 (Yb f 98%) | 0.0002, 0.0010, 0.0046 | 0.0002 | 0.0008 | 0.0037 | weak |
| 3.265 | 2 | V5 (O p 95%) | C1 (V d 79% and O p 16%) | 0.0666, 0.0392, 0.0055 | 0.0570 | 0.0336 | 0.0047 | allowed |
| 3.270 | 1 | V5 (O p 95%) | C1 (V d 79% and O p 16%) | 0.0713, 0.0389, 0.0059 | 0.0612 | 0.0334 | 0.0051 | allowed |
| 3.308 | 2 | V2 (O p 87%) | C2 (Yb f 98%) | 0.0000, 0.0009, 0.0000 | 0.0000 | 0.0008 | 0.0000 | forbidden |

At Γ:

| ΔE (eV) | Spin | From | To | r² along x, y, z (Å²) | f along x | f along y | f along z | Kind |
| --- | --- | --- | --- | --- | --- | --- | --- | --- |
| 2.816 | 2 | V1 (O p 79%) | C1 (V d 80% and O p 16%) | 0.0096, 0.0027, 0.0362 | 0.0071 | 0.0020 | 0.0267 | weak |
| 2.822 | 1 | V1 (O p 79%) | C1 (V d 81% and O p 16%) | 0.0097, 0.0027, 0.0337 | 0.0072 | 0.0020 | 0.0249 | weak |
| 2.956 | 1 | V2 (O p 95%) | C1 (V d 81% and O p 16%) | 0.0042, 0.0587, 0.0154 | 0.0033 | 0.0455 | 0.0120 | weak |
| 2.970 | 2 | V2 (O p 94%) | C1 (V d 80% and O p 16%) | 0.0075, 0.0689, 0.0119 | 0.0058 | 0.0537 | 0.0093 | allowed |
| 3.075 | 1 | V3 (O p 96%) | C1 (V d 81% and O p 16%) | 0.0195, 0.0209, 0.0003 | 0.0158 | 0.0169 | 0.0002 | weak |
| 3.082 | 2 | V3 (O p 96%) | C1 (V d 80% and O p 16%) | 0.0175, 0.0119, 0.0004 | 0.0141 | 0.0096 | 0.0003 | weak |
| 3.145 | 2 | V4 (O p 92%) | C1 (V d 80% and O p 16%) | 0.0000, 0.0311, 0.0012 | 0.0000 | 0.0256 | 0.0010 | weak |
| 3.147 | 1 | V4 (O p 92%) | C1 (V d 81% and O p 16%) | 0.0002, 0.0284, 0.0018 | 0.0002 | 0.0235 | 0.0015 | weak |
| 3.224 | 2 | V1 (O p 79%) | C2 (Yb f 96%) | 0.0006, 0.0027, 0.0002 | 0.0005 | 0.0022 | 0.0002 | weak |
| 3.245 | 1 | V5 (O p 90%) | C1 (V d 81% and O p 16%) | 0.0290, 0.0160, 0.0008 | 0.0247 | 0.0136 | 0.0006 | weak |
| 3.249 | 2 | V5 (O p 89%) | C1 (V d 80% and O p 16%) | 0.0255, 0.0138, 0.0005 | 0.0217 | 0.0118 | 0.0005 | weak |
| 3.370 | 2 | V6 (O p 94%) | C1 (V d 80% and O p 16%) | 0.0930, 0.0000, 0.0175 | 0.0822 | 0.0000 | 0.0155 | allowed |

The lowest transition, at (0.5, 0, 0), goes from O p 81% to V d 79% and O p 15%. It is weak, with f = 0.004 along x. The lowest allowed one at the points listed lies 0.083 eV higher, at (-0.5, 0.5, 0.5).

#### The spectrum

These are rows of VASP's imaginary part, every 0.1 eV and then every 0.5, on the 6×4×4 mesh, from just under the gap, before any shift.

```
  frequency dependent IMAGINARY DIELECTRIC FUNCTION (independent particle, no local field effects) density-density
     E(ev)      X         Y         Z        XY        YZ        ZX
    2.300000    0.000000    0.000000    0.000000    0.000000    0.000000    0.000000
    2.400000    0.000000    0.000000    0.000000    0.000000    0.000000    0.000000
    2.500000    0.000000    0.000000    0.000000    0.000000    0.000000    0.000000
    2.600000    1.194963    0.091061    0.141046   -0.126912    0.018403    0.131613
    2.700000    1.257313    0.158528    0.414337    0.056041    0.019360    0.353019
    2.800000    1.198009    0.814250    0.094258   -0.214133   -0.188282    0.200590
    2.900000    0.587757    2.011422    0.236415    0.438913   -0.535133   -0.048751
    3.000000    0.888844    1.018116    0.268760    0.613064   -0.313500   -0.082825
    3.100000    1.125683    1.118152    0.195688    0.725824   -0.251349   -0.177320
    3.200000    2.024140    0.670242    0.158849    0.470798   -0.191110   -0.026144
    3.300000    1.242484    1.027139    0.262504    0.179776   -0.288464    0.137828
    3.400000    1.787444    0.537523    0.170496    0.209522    0.095479    0.304240
    3.500000    2.793208    0.464890    0.374400    0.299658    0.071819    0.789247
    3.600000    2.098635    1.109869    1.605936    0.171332   -0.554647    0.947869
    3.700000    1.233567    0.498076    2.049729    0.124376   -0.447441    0.927849
    3.800000    2.259244    0.881118    0.534085    0.534341    0.093835    0.664205
    3.900000    1.351608    0.785443    0.882844    0.671508    0.142857    0.138292
    4.000000    0.664198    1.001572    0.644718    0.361075    0.250138    0.365228
    4.100000    3.540976    3.540586    1.388353    2.634392    0.925959    1.164360
    4.200000    1.003940    1.322325    1.462759    0.035009   -0.188549    0.040138
    4.300000    1.156835    1.055989    0.821821    0.423347    0.212614    0.197305
    4.400000    1.125816    0.788947    1.556616    0.303364    0.440286    0.329542
    4.500000    1.244384    0.787293    1.067449   -0.169164    0.162104   -0.133111
    4.600000    1.468766    1.075582    1.738943    0.055110    0.133718   -0.089906
    4.700000    2.367646    1.618571    3.207528    0.242216    0.550798    0.042609
    4.800000    2.752617    1.103467    2.695092    0.094885    0.250536   -0.622248
    4.900000    2.831352    1.707416    1.996421   -0.365181   -0.054347    0.109650
    5.000000    2.867615    1.122771    2.250621   -0.551372    0.092133    0.113394
    5.100000    3.405697    2.056367    2.333250   -0.424226   -0.288072   -0.082216
    5.200000    3.761914    1.764611    3.152025   -0.282335    0.132683   -1.023960
    5.300000    3.439674    2.209837    3.339701   -0.321573    0.356836   -0.679320
    5.400000    4.217843    2.092889    3.351372   -0.356987    0.265870   -1.645424
    5.500000    3.797419    2.245477    3.084479   -0.419765    0.015320   -0.715344
    5.600000    5.145711    2.678548    3.987236   -0.820767    0.307920   -0.725115
    5.700000    5.058301    2.038160    3.575696   -0.959967    0.262042    0.048334
    5.800000    3.954678    1.939663    4.548260   -0.560022    0.468184   -0.450096
    5.900000    4.606194    2.525055    6.164774   -0.407944    0.386725   -0.819997
    6.000000    4.468971    2.376841    4.294719   -0.235723    0.181637   -0.168366
    6.100000    4.016888    2.568575    4.149765   -0.269052    0.219734   -0.552234
    6.200000    4.315504    2.675228    3.496898   -0.530326    0.061777   -0.364299
    6.300000    3.565025    2.280196    2.617826   -0.444052    0.164614   -0.287585
    6.400000    3.472253    2.333781    2.288793   -0.421672    0.625408   -0.035135
    6.500000    3.299394    5.051932    2.983502   -1.298782    0.866417   -0.454806
    6.600000    3.156243    5.517330    2.873203   -1.373058    0.363132   -0.571446
    6.700000    2.208136    3.183870    2.135656   -0.685846    0.281191   -0.003259
    6.800000    2.562959    3.755947    3.279369   -0.816077    0.340515    0.389194
    6.900000    1.890732    3.059740    3.107362   -0.546252    0.437537    0.240776
    7.000000    1.863980    2.524855    3.785298   -0.278267    0.364548    0.062925
    7.100000    1.721291    2.852866    3.272400   -0.204160    0.245442    0.084358
    7.200000    1.873762    2.847753    4.538818   -0.022680    0.573769    0.096734
    7.300000    2.065575    3.018471    3.978121    0.111344    0.021102    0.052127
    7.400000    1.729718    2.235966    3.511766   -0.085290    0.349450   -0.259938
    7.500000    2.017732    2.425820    3.226099   -0.037317    0.102209   -0.429711
    7.600000    1.908827    3.208970    3.222765    0.097454    0.192301   -0.515544
    7.700000    1.868209    2.476109    2.530803   -0.115820   -0.056638   -0.382780
    7.800000    1.541160    2.309007    2.381335   -0.256815   -0.164104   -0.397814
    7.900000    1.941018    3.056036    4.072894   -0.321539    0.373937   -1.078403
    8.000000    2.040218    3.063588    3.874821   -0.167344    0.177882   -1.281492
    8.100000    2.062698    2.689104    3.103365    0.067655    0.127115   -0.717098
    8.200000    2.064180    2.704483    3.886009   -0.220174    0.599702   -0.981826
    8.300000    2.360581    2.434288    3.984673   -0.417599    0.467705   -1.030835
    8.400000    2.323444    2.174995    3.652389   -0.472386    0.711905   -0.839251
    8.500000    2.649794    2.019979    3.528488   -0.393872    0.563035   -0.469756
    8.600000    3.097895    2.126142    3.560725    0.000295    0.473326   -0.339391
    8.700000    2.773015    2.445261    2.695171    0.119124    0.302248   -0.095205
    8.800000    2.568621    2.008896    2.206221    0.059203    0.076991   -0.296291
    8.900000    2.884352    1.928194    2.876820   -0.075562    0.015247   -0.116556
    9.000000    2.674869    1.793759    2.929523   -0.086612    0.010203    0.139825
    9.100000    2.405996    1.763739    2.791638   -0.105842    0.106230   -0.059616
    9.200000    1.855175    1.794784    2.396593    0.097462    0.197893   -0.063564
    9.300000    2.098742    1.747007    2.704914    0.226359    0.100124   -0.515220
    9.400000    1.992507    1.620653    2.771435   -0.069012    0.097140   -0.629354
    9.500000    2.181450    1.722433    2.861477    0.052889   -0.090498   -0.459711
    9.600000    1.975717    1.554202    2.924626    0.161882   -0.154925   -0.617367
    9.700000    1.745296    1.520141    2.372740   -0.175471   -0.143848   -0.310245
    9.800000    1.928926    1.819586    2.072862   -0.014212   -0.458927   -0.165028
    9.900000    2.755420    2.461812    2.045170    0.559026   -0.499456   -0.349767
   10.000000    2.264245    2.144342    1.741578    0.378509   -0.208886   -0.164761
   10.100000    1.812247    1.560661    1.722023   -0.168787   -0.262758   -0.059003
   10.200000    2.280232    2.363447    1.772821    0.333438   -0.315096   -0.080642
   10.300000    2.076668    1.977488    1.664369    0.282324   -0.211603   -0.172381
   10.400000    2.108596    2.019555    1.554167    0.481678   -0.255982   -0.212218
   10.500000    2.431367    2.398444    1.587770    0.466385   -0.141484   -0.020800
   10.600000    1.914894    2.249907    1.706121    0.095074    0.120044    0.133313
   10.700000    1.887449    2.182568    1.743374    0.085115    0.129014    0.095182
   10.800000    1.913127    1.912331    1.708717    0.103942   -0.014897    0.125391
   10.900000    1.925020    1.890492    1.969955    0.088556   -0.005853    0.068857
   11.000000    1.959583    1.803310    1.879430   -0.052767    0.090457    0.087953
   11.100000    2.090768    1.770867    1.948703    0.011635    0.225746   -0.031340
   11.200000    2.260609    2.006317    1.950339   -0.075017    0.090546    0.011921
   11.300000    2.736678    2.379229    2.697171    0.064923   -0.048092    0.127668
   11.400000    3.149827    2.225421    2.481856    0.034945    0.079482    0.305627
   11.500000    3.201594    2.360190    3.082087   -0.113816    0.135022   -0.179022
   11.600000    2.628504    2.267990    4.678571   -0.056687    0.279017   -0.572810
   11.700000    2.659179    2.458384    2.855436   -0.084556    0.139523    0.020107
   11.800000    2.652514    3.366866    2.854957   -0.615242   -0.000318   -0.075785
   11.900000    2.247130    2.533764    2.608929   -0.141280   -0.104085    0.075741
   12.000000    2.172998    2.430661    2.207281    0.253438   -0.113839    0.032344
   12.100000    2.221175    2.480218    2.152885    0.156447   -0.358106   -0.042131
   12.200000    2.138884    2.220669    1.787145   -0.270980   -0.306293    0.073591
   12.300000    2.215260    2.534788    1.842403   -0.460214   -0.338229    0.225312
   12.400000    2.076025    2.429142    1.886009   -0.274252   -0.231299    0.154804
   12.500000    2.128465    2.175055    1.968538   -0.072420   -0.117812    0.211230
   13.000000    1.702968    1.879870    2.234444   -0.000548    0.059365    0.273555
   13.500000    1.794338    1.604111    1.659609    0.042674   -0.097583    0.211464
   14.000000    1.753300    1.619254    1.839431    0.115953   -0.111585    0.038793
   14.500000    1.888784    1.491164    1.757800    0.035759   -0.136814    0.087700
   15.000000    1.788306    1.776776    1.818765    0.049646   -0.041674    0.145353
   15.500000    1.792566    1.387678    1.577176   -0.033617   -0.081963    0.103975
   16.000000    2.007389    1.462745    1.594287   -0.049522   -0.121021   -0.021045
   16.500000    1.817449    1.582735    1.711933    0.013958   -0.115165    0.004461
   17.000000    1.951491    1.556581    1.517492    0.045047    0.044784    0.030787
   17.500000    1.800631    1.880847    1.833210   -0.087086    0.091183    0.102971
   18.000000    1.744995    1.737908    2.257167   -0.109132    0.095603   -0.369586
   18.500000    1.484933    1.459450    1.544490   -0.032976    0.060578   -0.137018
   19.000000    1.290151    1.193039    1.377118    0.001931    0.014185    0.033273
   19.500000    1.292590    1.117662    1.239465    0.003042   -0.003612    0.012696
   20.000000    1.284456    1.116360    1.168258   -0.011281   -0.042515    0.025307
   20.500000    1.250438    1.053543    1.051658   -0.042800   -0.010578    0.034570
   21.000000    1.104326    0.971176    1.058324   -0.029839   -0.048312    0.000204
   21.500000    1.159861    1.048100    0.967684   -0.014491   -0.012943    0.060876
   22.000000    1.025424    1.026897    0.984602   -0.014523    0.001217    0.036435
   22.500000    0.954278    0.898655    0.963939   -0.015889    0.007119    0.049320
   23.000000    0.887878    0.813174    0.858551   -0.007054   -0.001488    0.022450
   23.500000    0.772043    0.782791    0.785439    0.022316   -0.001262    0.044841
```

Every transition under 30 eV was moved up by the 1.216 eV that brings the gap to HSE06's, with its dipole kept, and ε₁ was found again. That takes the mean static permittivity from 3.85 to 3.46, with principal values from 3.23 to 3.64.

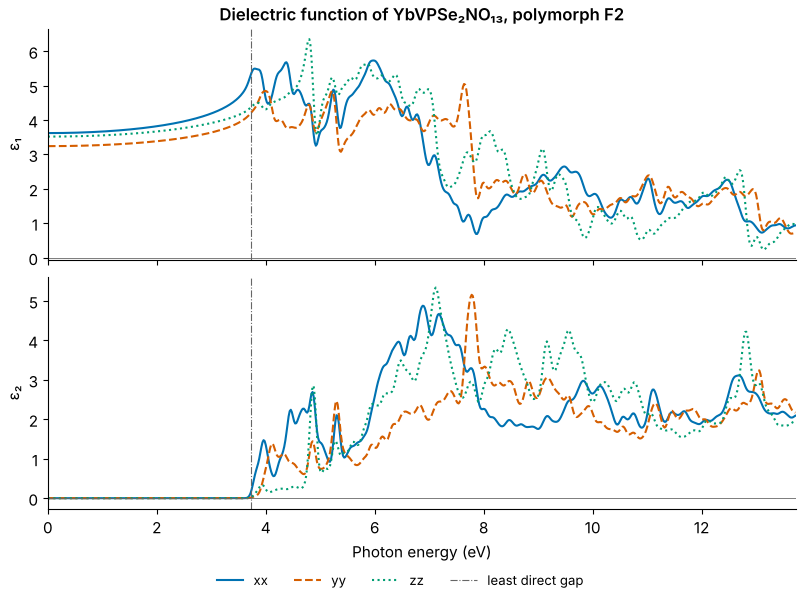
The real (top) and imaginary (bottom) diagonal parts of the dielectric tensor from independent transitions in r²SCAN+rVV10+U, moved up by 1.22 eV to HSE06's gap, smoothed by 0.05 eV.

The table gives the tensor that results, in the axes above, each value as a mean over 0.02 eV. The complex index is n + ik = √ε, the absorption coefficient is α = 4πk/λ, and the reflectance face on is |(√ε − 1)/(√ε + 1)|². In the table n, k and α are those of the mean of the tensor's diagonal, and R is the mean over its three principal polarisations.

| Energy (eV) | ε₁ xx | ε₁ yy | ε₁ zz | ε₁ xy | ε₁ xz | ε₁ yz | ε₂ xx | ε₂ yy | ε₂ zz | ε₂ xy | ε₂ xz | ε₂ yz | n | k | α (1/µm) | R (%) |
| --- | --- | --- | --- | --- | --- | --- | --- | --- | --- | --- | --- | --- | --- | --- | --- | --- |
| 0.0 | 3.62 | 3.24 | 3.52 | -0.02 | -0.04 | 0.06 | 0.00 | 0.00 | 0.00 | 0.00 | 0.00 | 0.00 | 1.860 | 0.000 | 0.00 | 9.0 |
| 0.5 | 3.63 | 3.25 | 3.53 | -0.02 | -0.04 | 0.06 | 0.00 | 0.00 | 0.00 | 0.00 | 0.00 | 0.00 | 1.863 | 0.000 | 0.00 | 9.1 |
| 1.0 | 3.67 | 3.27 | 3.55 | -0.02 | -0.03 | 0.06 | 0.00 | 0.00 | 0.00 | 0.00 | 0.00 | 0.00 | 1.870 | 0.000 | 0.00 | 9.2 |
| 1.5 | 3.73 | 3.32 | 3.60 | -0.02 | -0.03 | 0.06 | 0.00 | 0.00 | 0.00 | 0.00 | 0.00 | 0.00 | 1.883 | 0.000 | 0.00 | 9.4 |
| 2.0 | 3.82 | 3.38 | 3.67 | -0.01 | -0.03 | 0.06 | 0.00 | 0.00 | 0.00 | 0.00 | 0.00 | 0.00 | 1.904 | 0.000 | 0.00 | 9.7 |
| 2.5 | 3.96 | 3.48 | 3.77 | 0.00 | -0.02 | 0.06 | 0.00 | 0.00 | 0.00 | 0.00 | 0.00 | 0.00 | 1.933 | 0.000 | 0.00 | 10.1 |
| 2.8 | 4.08 | 3.57 | 3.85 | 0.01 | -0.01 | 0.06 | 0.00 | 0.00 | 0.00 | 0.00 | 0.00 | 0.00 | 1.958 | 0.000 | 0.00 | 10.5 |
| 2.9 | 4.13 | 3.60 | 3.88 | 0.01 | 0.00 | 0.05 | 0.00 | 0.00 | 0.00 | 0.00 | 0.00 | 0.00 | 1.967 | 0.000 | 0.00 | 10.6 |
| 3.0 | 4.19 | 3.64 | 3.91 | 0.02 | 0.00 | 0.05 | 0.00 | 0.00 | 0.00 | 0.00 | 0.00 | 0.00 | 1.978 | 0.000 | 0.00 | 10.8 |
| 3.1 | 4.25 | 3.68 | 3.95 | 0.02 | 0.01 | 0.05 | 0.00 | 0.00 | 0.00 | 0.00 | 0.00 | 0.00 | 1.990 | 0.000 | 0.00 | 10.9 |
| 3.2 | 4.33 | 3.72 | 3.99 | 0.03 | 0.01 | 0.05 | 0.00 | 0.00 | 0.00 | 0.00 | 0.00 | 0.00 | 2.003 | 0.000 | 0.00 | 11.1 |
| 3.3 | 4.41 | 3.78 | 4.03 | 0.04 | 0.02 | 0.05 | 0.00 | 0.00 | 0.00 | 0.00 | 0.00 | 0.00 | 2.019 | 0.000 | 0.00 | 11.4 |
| 3.4 | 4.51 | 3.84 | 4.09 | 0.04 | 0.03 | 0.04 | 0.00 | 0.00 | 0.00 | 0.00 | 0.00 | 0.00 | 2.036 | 0.000 | 0.00 | 11.6 |
| 3.5 | 4.64 | 3.92 | 4.15 | 0.05 | 0.05 | 0.03 | 0.00 | 0.00 | 0.00 | 0.00 | 0.00 | 0.00 | 2.058 | 0.000 | 0.00 | 11.9 |
| 3.6 | 4.82 | 4.01 | 4.22 | 0.07 | 0.08 | 0.03 | 0.00 | 0.00 | 0.00 | 0.00 | 0.00 | 0.00 | 2.086 | 0.000 | 0.00 | 12.4 |
| 3.7 | 5.13 | 4.14 | 4.32 | 0.08 | 0.12 | 0.01 | 0.00 | 0.00 | 0.00 | 0.00 | 0.00 | 0.00 | 2.129 | 0.000 | 0.00 | 13.0 |
| 3.8 | 5.72 | 4.34 | 4.49 | 0.10 | 0.21 | 0.00 | 0.85 | 0.08 | 0.11 | -0.10 | 0.12 | 0.01 | 2.203 | 0.079 | 3.03 | 14.1 |
| 3.9 | 5.80 | 4.71 | 4.56 | 0.13 | 0.24 | -0.10 | 0.78 | 0.07 | 0.32 | 0.06 | 0.26 | 0.03 | 2.242 | 0.088 | 3.47 | 14.7 |
| 4.0 | 4.29 | 4.83 | 4.20 | 0.34 | -0.20 | -0.18 | 1.39 | 0.77 | 0.15 | -0.25 | 0.25 | -0.17 | 2.115 | 0.182 | 7.37 | 13.3 |
| 4.1 | 4.56 | 4.75 | 4.54 | 0.61 | -0.17 | -0.19 | 0.63 | 1.70 | 0.17 | 0.32 | 0.01 | -0.39 | 2.157 | 0.194 | 8.05 | 13.9 |
| 4.2 | 5.60 | 4.13 | 4.62 | 0.60 | -0.01 | 0.12 | 0.52 | 0.62 | 0.17 | 0.34 | -0.01 | -0.19 | 2.190 | 0.099 | 4.23 | 13.9 |
| 4.3 | 5.56 | 4.25 | 4.65 | 0.29 | 0.09 | 0.11 | 0.89 | 0.89 | 0.17 | 0.56 | -0.08 | -0.17 | 2.201 | 0.148 | 6.45 | 14.3 |
| 4.4 | 6.08 | 3.68 | 4.73 | -0.09 | 0.26 | 0.16 | 1.77 | 0.78 | 0.16 | 0.44 | 0.05 | -0.16 | 2.207 | 0.205 | 9.13 | 14.5 |
| 4.5 | 4.11 | 3.89 | 4.87 | -0.30 | 0.21 | 0.24 | 1.74 | 0.78 | 0.28 | 0.31 | 0.33 | -0.17 | 2.083 | 0.225 | 10.24 | 13.1 |
| 4.6 | 4.85 | 3.80 | 4.97 | -0.14 | 0.30 | 0.45 | 2.71 | 0.65 | 0.36 | 0.27 | 0.67 | 0.00 | 2.151 | 0.288 | 13.43 | 14.5 |
| 4.7 | 4.62 | 4.00 | 5.56 | -0.05 | 0.47 | 0.13 | 2.62 | 0.49 | 0.31 | 0.31 | 0.69 | 0.09 | 2.190 | 0.261 | 12.41 | 14.9 |
| 4.8 | 4.95 | 4.78 | 7.20 | 0.34 | 0.84 | -0.22 | 1.72 | 0.76 | 0.57 | 0.24 | 0.56 | -0.12 | 2.385 | 0.213 | 10.37 | 16.9 |
| 4.9 | 1.92 | 2.92 | 2.60 | -0.73 | -1.50 | 0.78 | 2.95 | 1.32 | 3.69 | 0.60 | 1.93 | -0.71 | 1.748 | 0.760 | 37.74 | 17.7 |
| 5.0 | 4.02 | 3.98 | 4.33 | -0.28 | -0.71 | 0.39 | 1.79 | 0.67 | 0.40 | 0.46 | 0.59 | 0.23 | 2.040 | 0.234 | 11.85 | 12.9 |
| 5.1 | 4.00 | 4.40 | 4.64 | -0.24 | -0.46 | 0.61 | 1.23 | 0.73 | 0.91 | 0.65 | 0.06 | 0.07 | 2.097 | 0.228 | 11.78 | 13.2 |
| 5.2 | 4.66 | 4.88 | 5.49 | 0.28 | -0.08 | 0.39 | 0.50 | 0.81 | 0.45 | 0.17 | 0.25 | 0.22 | 2.243 | 0.131 | 6.92 | 14.8 |
| 5.3 | 5.02 | 4.08 | 4.42 | 0.00 | -0.61 | 0.57 | 3.46 | 3.76 | 1.65 | 2.64 | 1.29 | 0.88 | 2.225 | 0.665 | 35.71 | 18.8 |
| 5.4 | 4.11 | 3.38 | 5.28 | -1.28 | -0.88 | 0.12 | 0.73 | 1.13 | 1.15 | 0.01 | -0.04 | -0.24 | 2.078 | 0.242 | 13.24 | 12.5 |
| 5.5 | 4.66 | 3.49 | 4.92 | -0.63 | -0.51 | 0.45 | 1.07 | 0.99 | 1.12 | 0.21 | 0.14 | 0.12 | 2.103 | 0.252 | 14.06 | 13.1 |
| 5.6 | 4.58 | 3.56 | 5.07 | -0.85 | -0.69 | 0.21 | 1.28 | 0.86 | 1.91 | 0.33 | 0.39 | 0.54 | 2.122 | 0.319 | 18.09 | 13.8 |
| 5.7 | 4.72 | 3.91 | 5.17 | -0.84 | -0.80 | 0.09 | 1.80 | 0.89 | 1.50 | -0.21 | -0.06 | 0.21 | 2.169 | 0.322 | 18.59 | 14.3 |
| 5.8 | 5.14 | 4.14 | 5.42 | -0.74 | -0.72 | 0.06 | 1.83 | 1.13 | 2.23 | 0.01 | -0.11 | 0.24 | 2.247 | 0.385 | 22.64 | 15.7 |
| 5.9 | 6.05 | 4.69 | 6.22 | -0.74 | -0.85 | 0.23 | 1.72 | 1.14 | 2.35 | 0.12 | 0.08 | 0.42 | 2.405 | 0.361 | 21.59 | 17.8 |
| 6.0 | 5.92 | 4.06 | 5.56 | -0.50 | -0.82 | 0.13 | 2.42 | 1.13 | 2.13 | -0.08 | -0.42 | 0.13 | 2.313 | 0.409 | 24.90 | 16.7 |
| 6.1 | 5.35 | 4.52 | 5.23 | -0.96 | -0.59 | -0.05 | 2.99 | 1.60 | 2.04 | -0.22 | 0.23 | -0.01 | 2.295 | 0.482 | 29.80 | 17.1 |
| 6.2 | 4.71 | 3.97 | 4.72 | -0.66 | -0.81 | 0.10 | 3.12 | 1.32 | 2.66 | -0.55 | 0.07 | 0.06 | 2.182 | 0.542 | 34.07 | 16.1 |
| 6.3 | 4.75 | 4.62 | 4.89 | -0.69 | -0.70 | 0.17 | 3.81 | 1.97 | 2.70 | -0.24 | -0.43 | -0.30 | 2.268 | 0.624 | 39.81 | 17.9 |
| 6.4 | 4.47 | 4.25 | 5.35 | -0.34 | -1.32 | 0.43 | 3.77 | 1.74 | 3.15 | -0.38 | -0.79 | 0.13 | 2.258 | 0.639 | 41.46 | 17.8 |
| 6.5 | 3.55 | 4.22 | 4.24 | -0.52 | -0.49 | 0.45 | 3.94 | 2.26 | 3.74 | -0.33 | -0.90 | 0.34 | 2.145 | 0.772 | 50.85 | 18.1 |
| 6.6 | 4.76 | 3.92 | 4.49 | -0.28 | -0.72 | -0.17 | 3.98 | 2.22 | 3.45 | -0.54 | -1.52 | 0.53 | 2.217 | 0.726 | 48.55 | 18.1 |
| 6.7 | 3.65 | 4.04 | 4.39 | -0.54 | 0.62 | -0.03 | 3.98 | 2.21 | 3.13 | -0.44 | -0.98 | 0.14 | 2.134 | 0.728 | 49.41 | 18.0 |
| 6.8 | 4.52 | 4.18 | 5.36 | -0.45 | 0.24 | 0.43 | 4.88 | 2.52 | 3.67 | -0.83 | -0.68 | 0.21 | 2.308 | 0.799 | 55.08 | 20.2 |
| 6.9 | 3.38 | 3.57 | 4.77 | -0.53 | 0.18 | 0.45 | 5.09 | 2.15 | 3.83 | -0.92 | -0.11 | 0.19 | 2.154 | 0.856 | 59.89 | 19.2 |
| 7.0 | 2.47 | 3.97 | 5.15 | 0.07 | -0.52 | 0.29 | 4.09 | 1.89 | 4.15 | -0.66 | -0.15 | 0.41 | 2.121 | 0.797 | 56.54 | 18.9 |
| 7.1 | 3.27 | 4.22 | 4.24 | -0.16 | -0.50 | 0.18 | 4.25 | 2.35 | 5.75 | -0.40 | -0.38 | 0.37 | 2.190 | 0.940 | 67.64 | 20.8 |
| 7.2 | 2.04 | 3.85 | 2.24 | -0.06 | 0.05 | 0.01 | 4.76 | 2.43 | 4.78 | -0.29 | -0.23 | 0.19 | 1.941 | 1.028 | 75.02 | 20.8 |
| 7.3 | 1.78 | 4.06 | 2.08 | -0.17 | -0.12 | -0.02 | 4.16 | 2.54 | 4.30 | -0.32 | -0.59 | 0.26 | 1.891 | 0.969 | 71.69 | 19.7 |
| 7.4 | 1.79 | 3.77 | 2.19 | -0.29 | 0.11 | 0.19 | 4.37 | 2.85 | 3.43 | -0.57 | -0.48 | 0.01 | 1.867 | 0.951 | 71.29 | 18.7 |
| 7.5 | 1.66 | 3.74 | 2.14 | -0.12 | 0.02 | 0.39 | 3.47 | 2.35 | 2.74 | -0.50 | -0.23 | 0.17 | 1.778 | 0.802 | 60.99 | 15.7 |
| 7.6 | 0.82 | 4.80 | 2.51 | -0.58 | 0.19 | 0.56 | 3.89 | 2.30 | 2.59 | -0.19 | -0.09 | 0.60 | 1.830 | 0.800 | 61.60 | 17.8 |
| 7.7 | 1.49 | 4.77 | 3.18 | -0.40 | -0.14 | 0.12 | 3.04 | 4.94 | 2.86 | -1.20 | -0.32 | 0.88 | 1.992 | 0.907 | 70.76 | 18.2 |
| 7.8 | 0.96 | 3.02 | 2.84 | 0.08 | -0.05 | -0.35 | 3.33 | 5.55 | 2.93 | -1.34 | -0.48 | 0.47 | 1.847 | 1.067 | 84.33 | 19.8 |
| 7.9 | 0.62 | 1.42 | 3.00 | 0.60 | 0.45 | -0.26 | 2.23 | 3.35 | 1.99 | -0.78 | -0.02 | 0.33 | 1.534 | 0.822 | 65.85 | 15.3 |
| 8.0 | 1.38 | 2.55 | 3.76 | 0.38 | 0.31 | 0.10 | 2.52 | 3.66 | 3.19 | -0.79 | 0.34 | 0.17 | 1.816 | 0.860 | 69.69 | 16.5 |
| 8.1 | 1.28 | 2.04 | 3.78 | 0.56 | -0.14 | 0.11 | 1.90 | 3.02 | 2.95 | -0.51 | 0.27 | 0.41 | 1.717 | 0.764 | 62.74 | 14.4 |
| 8.2 | 1.29 | 2.18 | 3.32 | 0.58 | -0.41 | -0.01 | 2.02 | 2.64 | 3.87 | -0.31 | 0.18 | 0.35 | 1.717 | 0.828 | 68.78 | 15.3 |
| 8.3 | 1.53 | 2.10 | 2.98 | 0.46 | -0.34 | -0.24 | 1.85 | 3.06 | 3.50 | -0.24 | 0.11 | 0.37 | 1.699 | 0.825 | 69.39 | 14.6 |
| 8.4 | 1.90 | 2.38 | 3.21 | 0.63 | -0.22 | -0.17 | 1.80 | 2.77 | 4.27 | -0.12 | 0.00 | 0.52 | 1.783 | 0.826 | 70.36 | 15.2 |
| 8.5 | 1.73 | 2.02 | 2.01 | 0.25 | -0.63 | -0.42 | 1.94 | 2.88 | 4.02 | 0.11 | 0.15 | 0.12 | 1.649 | 0.894 | 76.98 | 15.6 |
| 8.6 | 1.85 | 1.54 | 1.57 | 0.28 | -0.63 | -0.15 | 1.77 | 2.56 | 3.79 | -0.12 | -0.25 | 0.36 | 1.554 | 0.872 | 76.01 | 14.6 |
| 8.7 | 1.90 | 2.24 | 1.58 | 0.33 | -0.46 | -0.37 | 2.02 | 2.51 | 3.47 | -0.10 | -0.44 | 0.22 | 1.610 | 0.828 | 73.01 | 14.3 |
| 8.8 | 2.04 | 2.32 | 1.78 | 0.21 | -0.50 | -0.33 | 1.86 | 3.42 | 3.30 | 0.09 | -0.47 | 0.32 | 1.668 | 0.858 | 76.53 | 15.0 |
| 8.9 | 2.11 | 1.72 | 2.32 | -0.19 | -0.48 | -0.20 | 1.86 | 2.59 | 2.41 | -0.02 | -0.36 | -0.08 | 1.600 | 0.714 | 64.44 | 12.1 |
| 9.0 | 2.15 | 2.13 | 2.60 | -0.06 | -0.57 | 0.03 | 1.63 | 2.42 | 2.42 | -0.27 | -0.37 | -0.18 | 1.649 | 0.654 | 59.67 | 11.4 |
| 9.1 | 2.46 | 2.21 | 3.60 | 0.17 | -1.00 | 0.38 | 2.00 | 3.07 | 3.92 | -0.39 | -0.91 | 0.29 | 1.848 | 0.811 | 74.83 | 15.3 |
| 9.2 | 2.10 | 1.71 | 1.70 | 0.38 | 0.06 | 0.00 | 2.13 | 3.14 | 4.08 | -0.25 | -1.38 | 0.23 | 1.651 | 0.943 | 87.96 | 16.3 |
| 9.3 | 2.34 | 1.48 | 2.25 | 0.14 | 0.10 | 0.29 | 2.07 | 2.79 | 3.12 | 0.06 | -0.79 | 0.08 | 1.638 | 0.811 | 76.45 | 14.3 |
| 9.4 | 2.61 | 1.43 | 2.46 | -0.04 | -0.15 | 0.22 | 2.03 | 2.76 | 3.86 | -0.21 | -0.92 | 0.60 | 1.699 | 0.849 | 80.90 | 15.1 |
| 9.5 | 2.71 | 1.68 | 2.32 | -0.11 | 0.25 | -0.06 | 2.26 | 2.33 | 3.84 | -0.32 | -1.07 | 0.54 | 1.707 | 0.823 | 79.27 | 14.8 |
| 9.6 | 2.34 | 0.86 | 0.91 | 0.32 | 0.56 | -0.09 | 2.40 | 2.46 | 4.01 | -0.54 | -0.93 | 0.71 | 1.521 | 0.972 | 94.57 | 17.3 |
| 9.7 | 2.52 | 1.50 | 1.10 | 0.46 | 0.85 | -0.45 | 2.66 | 1.97 | 3.61 | -0.41 | -0.60 | 0.66 | 1.571 | 0.874 | 85.92 | 16.0 |
| 9.8 | 2.28 | 1.57 | 0.56 | 0.66 | 0.52 | -0.51 | 3.07 | 2.15 | 3.76 | -0.10 | -0.27 | 0.52 | 1.550 | 0.966 | 95.93 | 17.8 |
| 9.9 | 1.74 | 1.64 | 0.60 | 0.42 | 0.53 | -0.53 | 2.84 | 2.38 | 2.76 | 0.07 | -0.17 | 0.29 | 1.466 | 0.906 | 90.96 | 16.4 |
| 10.0 | 1.85 | 1.13 | 1.10 | 0.24 | 0.33 | -0.61 | 2.60 | 2.19 | 2.28 | 0.07 | -0.30 | 0.11 | 1.429 | 0.824 | 83.56 | 14.1 |
| 10.1 | 1.82 | 1.48 | 1.55 | 0.24 | 0.48 | -0.45 | 2.84 | 1.86 | 2.83 | -0.09 | -0.18 | 0.03 | 1.517 | 0.828 | 84.74 | 13.9 |
| 10.2 | 1.32 | 1.30 | 1.29 | 0.25 | 0.34 | -0.39 | 2.74 | 1.89 | 2.88 | -0.07 | 0.10 | 0.03 | 1.436 | 0.871 | 90.08 | 14.4 |
| 10.3 | 1.16 | 1.54 | 0.99 | 0.35 | 0.06 | -0.31 | 2.44 | 1.75 | 2.80 | -0.11 | -0.05 | 0.11 | 1.390 | 0.838 | 87.43 | 13.7 |
| 10.4 | 1.18 | 1.58 | 1.00 | 0.44 | -0.02 | -0.32 | 1.97 | 1.77 | 2.47 | 0.03 | -0.07 | 0.18 | 1.355 | 0.763 | 80.43 | 12.2 |
| 10.5 | 1.92 | 1.89 | 1.54 | 0.39 | -0.21 | -0.51 | 1.88 | 1.62 | 2.61 | 0.15 | -0.46 | 0.15 | 1.498 | 0.679 | 72.28 | 10.8 |
| 10.6 | 1.54 | 1.41 | 0.99 | -0.01 | 0.17 | -0.53 | 2.01 | 1.77 | 2.89 | 0.02 | -0.63 | 0.13 | 1.397 | 0.796 | 85.54 | 12.7 |
| 10.7 | 1.93 | 1.90 | 1.45 | 0.42 | 0.17 | -0.41 | 2.03 | 1.60 | 2.63 | -0.09 | -0.39 | -0.15 | 1.499 | 0.696 | 75.53 | 11.2 |
| 10.8 | 1.42 | 1.71 | 0.64 | 0.16 | 0.37 | -0.47 | 2.08 | 1.62 | 2.96 | 0.23 | -0.63 | -0.12 | 1.380 | 0.805 | 88.09 | 13.1 |
| 10.9 | 1.87 | 2.10 | 0.48 | 0.12 | 0.56 | -0.47 | 1.73 | 1.50 | 2.45 | -0.11 | -0.33 | -0.14 | 1.394 | 0.679 | 74.99 | 12.3 |
| 11.0 | 2.39 | 2.44 | 0.91 | 0.18 | 0.50 | -0.56 | 1.81 | 1.69 | 1.94 | 0.06 | -0.19 | -0.36 | 1.508 | 0.601 | 67.04 | 10.9 |
| 11.1 | 1.69 | 2.26 | 0.59 | 0.84 | 0.18 | -0.12 | 2.92 | 2.37 | 2.17 | 0.27 | -0.23 | -0.54 | 1.486 | 0.835 | 93.96 | 14.6 |
| 11.2 | 1.14 | 1.53 | 0.86 | -0.23 | 0.60 | -0.07 | 2.49 | 2.45 | 1.71 | 0.68 | -0.27 | -0.22 | 1.358 | 0.817 | 92.72 | 13.1 |
| 11.3 | 1.37 | 1.61 | 0.98 | -0.02 | 0.47 | -0.06 | 1.90 | 1.65 | 1.76 | -0.11 | -0.06 | -0.28 | 1.329 | 0.666 | 76.24 | 10.0 |
| 11.4 | 1.91 | 2.29 | 1.21 | 0.43 | 0.34 | -0.07 | 2.17 | 2.21 | 1.73 | 0.24 | -0.06 | -0.30 | 1.504 | 0.677 | 78.27 | 10.9 |
| 11.5 | 1.56 | 1.60 | 1.11 | 0.09 | 0.26 | -0.01 | 2.08 | 2.08 | 1.70 | 0.31 | -0.13 | -0.20 | 1.385 | 0.706 | 82.24 | 10.5 |
| 11.6 | 1.66 | 1.93 | 1.29 | 0.14 | 0.42 | 0.06 | 2.10 | 1.99 | 1.55 | 0.45 | -0.21 | -0.26 | 1.434 | 0.656 | 77.09 | 9.8 |
| 11.7 | 1.51 | 1.82 | 1.51 | -0.29 | 0.54 | 0.25 | 2.43 | 2.35 | 1.58 | 0.51 | -0.05 | -0.20 | 1.462 | 0.725 | 85.93 | 11.6 |
| 11.8 | 1.51 | 1.77 | 1.64 | -0.17 | 0.44 | 0.18 | 1.92 | 2.22 | 1.70 | 0.08 | 0.13 | 0.11 | 1.447 | 0.673 | 80.50 | 10.4 |
| 11.9 | 1.59 | 1.44 | 1.65 | -0.09 | 0.33 | -0.01 | 1.91 | 2.28 | 1.74 | 0.06 | 0.09 | 0.16 | 1.428 | 0.692 | 83.45 | 10.5 |
| 12.0 | 1.83 | 1.58 | 1.92 | -0.15 | 0.29 | -0.12 | 1.86 | 1.90 | 1.62 | 0.12 | 0.12 | 0.02 | 1.467 | 0.611 | 74.32 | 9.3 |
| 12.1 | 1.70 | 1.42 | 1.75 | -0.12 | 0.24 | 0.09 | 2.01 | 2.04 | 2.05 | 0.05 | 0.06 | -0.05 | 1.454 | 0.700 | 85.81 | 10.8 |
| 12.2 | 1.93 | 1.71 | 1.79 | -0.16 | 0.20 | 0.09 | 1.93 | 1.81 | 1.87 | -0.04 | 0.10 | 0.07 | 1.486 | 0.629 | 77.82 | 9.7 |
| 12.3 | 1.97 | 1.85 | 1.97 | -0.12 | 0.13 | -0.01 | 2.09 | 1.76 | 1.93 | 0.01 | -0.01 | 0.22 | 1.525 | 0.632 | 78.77 | 10.0 |
| 12.4 | 2.24 | 2.02 | 2.34 | -0.08 | 0.25 | -0.20 | 2.14 | 1.96 | 1.83 | -0.09 | -0.02 | 0.15 | 1.606 | 0.616 | 77.36 | 10.5 |
| 12.5 | 2.32 | 2.06 | 2.26 | -0.04 | 0.30 | -0.12 | 2.59 | 2.24 | 2.60 | 0.05 | 0.09 | -0.05 | 1.664 | 0.744 | 94.23 | 13.0 |
| 12.6 | 1.80 | 1.77 | 2.17 | -0.14 | 0.04 | -0.11 | 3.14 | 2.20 | 2.41 | 0.05 | 0.34 | 0.11 | 1.602 | 0.807 | 103.11 | 13.7 |
| 12.7 | 1.48 | 2.03 | 2.69 | -0.17 | -0.31 | 0.06 | 3.17 | 2.29 | 2.91 | -0.09 | -0.08 | 0.06 | 1.665 | 0.839 | 107.98 | 15.0 |
| 12.8 | 0.95 | 1.65 | 1.63 | -0.09 | 0.16 | -0.24 | 2.71 | 2.33 | 4.71 | -0.06 | -0.58 | 0.31 | 1.573 | 1.033 | 134.01 | 17.7 |
| 12.9 | 1.07 | 1.93 | -0.08 | -0.18 | 0.57 | -0.34 | 2.69 | 2.39 | 3.26 | -0.07 | -0.10 | 0.18 | 1.400 | 0.993 | 129.79 | 18.6 |
| 13.0 | 0.89 | 2.11 | 0.76 | -0.19 | 0.30 | -0.58 | 2.69 | 3.19 | 2.84 | -0.52 | -0.07 | 0.06 | 1.486 | 0.978 | 128.80 | 17.5 |
| 13.1 | 0.60 | 0.35 | 0.03 | 0.31 | 0.47 | 0.01 | 2.45 | 3.36 | 3.06 | -0.14 | -0.06 | -0.51 | 1.285 | 1.150 | 152.72 | 21.7 |
| 13.2 | 0.85 | 1.11 | 0.36 | 0.22 | 0.25 | -0.33 | 2.24 | 2.45 | 2.29 | 0.24 | 0.03 | -0.11 | 1.269 | 0.916 | 122.58 | 16.0 |
| 13.3 | 1.03 | 1.09 | 0.47 | -0.12 | 0.23 | -0.36 | 2.17 | 2.47 | 2.18 | 0.15 | 0.00 | -0.28 | 1.283 | 0.886 | 119.47 | 15.0 |
| 13.4 | 1.02 | 1.17 | 0.62 | -0.29 | 0.44 | -0.14 | 2.03 | 2.09 | 1.75 | -0.18 | 0.02 | -0.30 | 1.247 | 0.785 | 106.68 | 12.7 |
| 13.5 | 0.89 | 1.06 | 0.79 | -0.02 | 0.34 | -0.01 | 2.22 | 2.56 | 1.88 | -0.44 | 0.21 | -0.36 | 1.287 | 0.863 | 118.07 | 14.0 |
| 13.6 | 0.83 | 0.67 | 0.98 | 0.25 | 0.26 | 0.12 | 2.06 | 2.47 | 1.84 | -0.30 | 0.15 | -0.27 | 1.245 | 0.853 | 117.58 | 13.8 |
| 13.7 | 0.97 | 0.75 | 0.97 | 0.12 | 0.35 | 0.14 | 2.08 | 2.16 | 1.97 | -0.05 | 0.17 | -0.15 | 1.256 | 0.825 | 114.52 | 13.2 |
| 14.0 | 1.08 | 1.17 | 1.51 | 0.10 | 0.26 | -0.05 | 1.69 | 1.78 | 1.92 | -0.11 | 0.22 | 0.09 | 1.312 | 0.684 | 97.07 | 9.9 |
| 14.5 | 0.91 | 0.82 | 0.47 | 0.26 | 0.28 | -0.04 | 2.05 | 1.69 | 2.22 | -0.01 | 0.04 | 0.00 | 1.194 | 0.831 | 122.15 | 13.6 |
| 15.0 | 0.81 | 1.31 | 0.64 | 0.10 | 0.02 | -0.10 | 1.66 | 1.57 | 1.76 | 0.20 | 0.11 | -0.09 | 1.188 | 0.700 | 106.46 | 10.2 |
| 15.5 | 1.16 | -0.21 | 0.87 | -0.19 | 0.07 | 0.07 | 1.54 | 1.77 | 1.65 | 0.10 | -0.06 | -0.14 | 1.089 | 0.761 | 119.52 | 13.5 |
| 16.0 | 0.93 | 0.77 | 0.73 | -0.04 | 0.04 | 0.13 | 1.79 | 1.69 | 1.76 | 0.02 | 0.10 | 0.02 | 1.169 | 0.747 | 121.11 | 11.2 |
| 16.5 | 0.91 | 0.78 | 0.83 | 0.00 | 0.04 | 0.04 | 1.73 | 1.44 | 1.63 | 0.03 | 0.19 | 0.06 | 1.150 | 0.696 | 116.36 | 9.9 |
| 17.0 | 1.18 | 0.83 | 0.62 | -0.08 | -0.04 | -0.05 | 1.70 | 1.60 | 1.75 | 0.00 | 0.15 | 0.02 | 1.176 | 0.716 | 123.30 | 10.5 |
| 17.5 | 0.82 | 0.96 | 0.58 | 0.04 | -0.02 | -0.03 | 1.98 | 1.50 | 1.87 | 0.04 | -0.06 | -0.04 | 1.169 | 0.763 | 135.40 | 11.6 |
| 18.0 | 0.98 | 0.95 | 0.65 | 0.07 | 0.08 | 0.15 | 2.00 | 1.74 | 1.67 | 0.16 | 0.02 | -0.07 | 1.196 | 0.754 | 137.57 | 11.4 |
| 18.5 | 0.55 | 0.96 | 0.77 | -0.07 | -0.07 | 0.09 | 1.82 | 1.70 | 1.57 | 0.02 | 0.10 | -0.01 | 1.145 | 0.742 | 139.13 | 11.2 |
| 19.0 | 0.39 | 0.35 | 0.56 | -0.09 | -0.23 | -0.24 | 1.52 | 1.70 | 1.48 | 0.02 | 0.02 | -0.03 | 1.015 | 0.773 | 148.92 | 13.3 |
| 19.5 | 0.44 | 0.37 | 0.60 | -0.03 | -0.14 | 0.06 | 1.52 | 1.57 | 1.66 | -0.01 | -0.21 | 0.05 | 1.031 | 0.769 | 152.01 | 12.8 |
| 20.0 | 0.39 | 0.17 | 0.20 | 0.02 | 0.16 | -0.07 | 1.45 | 1.41 | 1.45 | 0.03 | -0.08 | -0.05 | 0.925 | 0.776 | 157.39 | 14.3 |
| 20.5 | 0.37 | 0.30 | 0.22 | 0.02 | 0.03 | -0.07 | 1.39 | 1.18 | 1.31 | 0.04 | 0.02 | 0.04 | 0.901 | 0.719 | 149.32 | 12.8 |
| 21.0 | 0.38 | 0.46 | 0.23 | -0.07 | 0.09 | -0.10 | 1.25 | 1.22 | 1.27 | 0.00 | 0.03 | -0.04 | 0.908 | 0.685 | 145.75 | 11.8 |
| 21.5 | 0.26 | 0.49 | 0.16 | -0.07 | 0.05 | -0.03 | 1.23 | 1.09 | 1.08 | -0.04 | 0.05 | -0.06 | 0.859 | 0.659 | 143.71 | 11.9 |
| 22.0 | 0.44 | 0.57 | 0.30 | -0.09 | 0.14 | -0.09 | 1.14 | 1.01 | 1.00 | 0.01 | 0.02 | -0.07 | 0.887 | 0.591 | 131.86 | 9.6 |
| 22.5 | 0.04 | 0.07 | 0.15 | -0.03 | -0.02 | 0.07 | 1.23 | 1.16 | 1.14 | -0.06 | 0.10 | -0.06 | 0.795 | 0.740 | 168.68 | 15.7 |
| 23.0 | 0.03 | 0.19 | 0.22 | -0.01 | 0.01 | 0.07 | 1.14 | 1.02 | 1.00 | -0.01 | 0.02 | 0.01 | 0.778 | 0.676 | 157.69 | 14.0 |
| 23.5 | 0.04 | 0.19 | 0.20 | 0.01 | -0.01 | 0.05 | 1.01 | 1.02 | 1.09 | -0.04 | 0.00 | 0.08 | 0.773 | 0.672 | 160.17 | 14.2 |
| 24.0 | 0.11 | 0.21 | 0.08 | 0.01 | -0.02 | 0.01 | 0.85 | 0.80 | 0.93 | 0.00 | 0.03 | 0.05 | 0.709 | 0.608 | 147.82 | 13.8 |
| 24.5 | 0.16 | 0.26 | 0.16 | -0.01 | 0.02 | -0.01 | 0.81 | 0.76 | 0.79 | 0.03 | 0.00 | 0.03 | 0.710 | 0.555 | 137.88 | 12.2 |
| 25.0 | 0.13 | 0.20 | 0.13 | -0.01 | -0.03 | 0.00 | 0.81 | 0.85 | 0.82 | 0.00 | 0.04 | 0.01 | 0.704 | 0.586 | 148.51 | 13.3 |

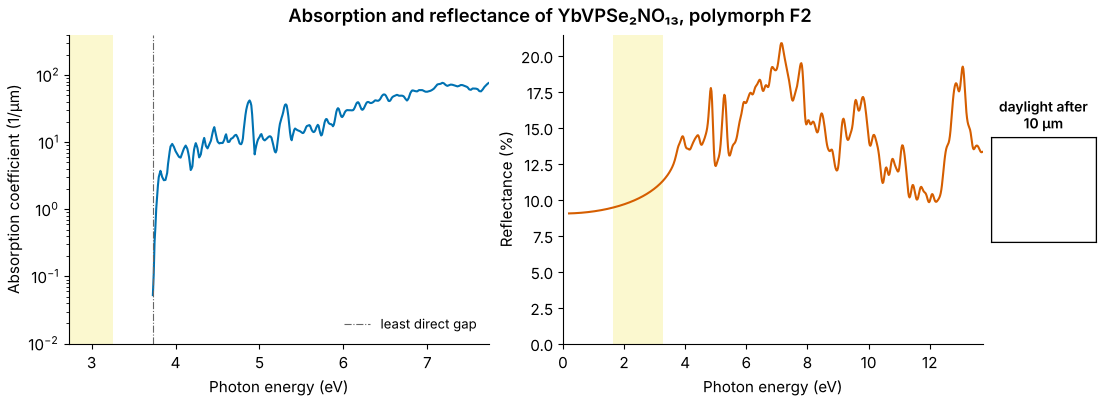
The absorption coefficient of the mean permittivity (left), and the reflectance face on as a mean over polarisations, smoothed by 0.05 eV (middle), moved up by 1.22 eV to HSE06's gap. Yellow marks the visible range. The square is the colour of daylight after 10 µm of the crystal, with no loss to reflection.

Daylight that has passed 10 µm of the crystal has the CIELAB coordinates L* 100, a* 0, b* 0, which is colourless. With no shift it has L* 98, a* -25, b* 114, which is yellow. Daylight and the eye are the CIE's standards, D65 and the observer of 1931. Excitons, which are left out, absorb below the gap, and so could colour it.

These are the most prominent peaks of the mean ε₂ between bands below 14 eV, after smoothing by 0.1 eV. The shares are those of the transitions within 0.25 eV of each, by the shells on which they start and end.

| Energy (eV) | ε₂ | Largest shares |
| --- | --- | --- |
| 4.86 | 1.69 | O p → V d 67% and O p → O p 16% |
| 5.32 | 1.53 | O p → V d 58% and O p → O p 20% |
| 7.16 | 3.89 | O p → O p 30%, O p → V d 27% and O p → N p 13% |
| 7.76 | 3.48 | O p → O p 25%, O p → V d 24% and O p → Se p 18% |
| 9.56 | 2.95 | O p → O p 22%, O p → Se p 15% and O p → Yb d 14% |
| 12.82 | 2.99 | O p → O p 24%, O p → Yb d 14% and O p → Se p 10% |

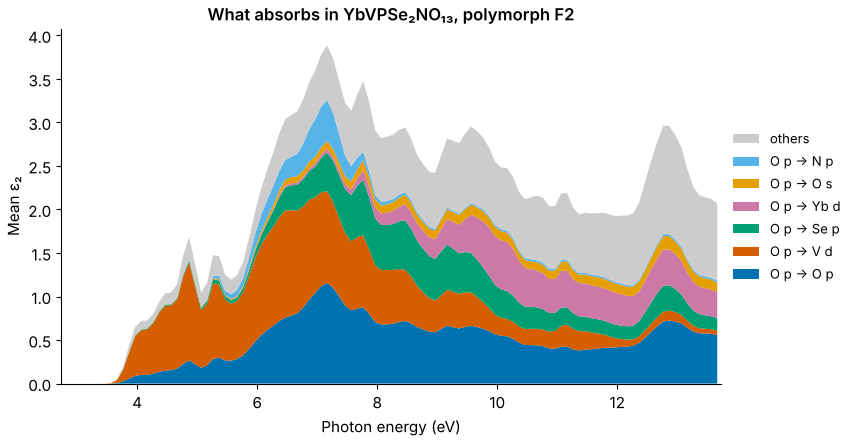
The mean ε₂, moved up by 1.22 eV to HSE06's gap, smoothed by 0.1 eV and split by the shells on which its transitions start and end. The shares are those at the coarser mesh's points, by the states' weights in the atoms' spheres.

#### Energy loss and films

A fast electron loses energy in proportion to −Im(1/ε), which peaks at a plasmon, where ε₁ passes through zero. A peak at which ε₁ stays far from zero comes from transitions between bands, and the main plasmon can lie above the range shown. Local fields, which are left out, move such peaks, and transitions above 30 eV count here only by their static part. The curve is highest near the end of its range, and isn't reliable there, since local fields can damp such a rise strongly and the calculated bands are running out.

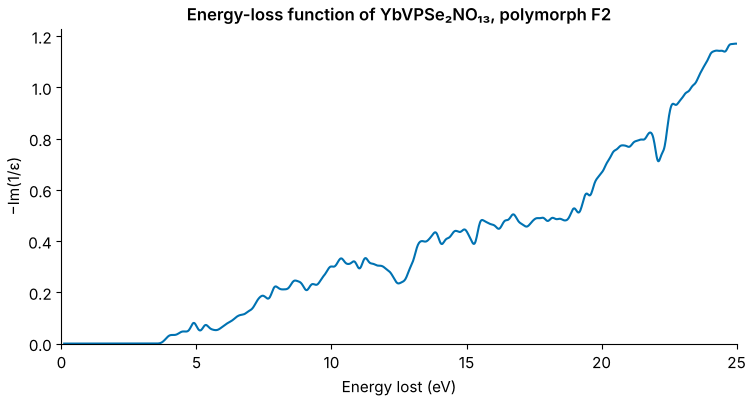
The loss function of the mean permittivity, as fast electrons would see it at small angles, moved up by 1.22 eV to HSE06's gap, smoothed by 0.1 eV.

A free-standing film of thickness d passes the share |(1 − r²) e^(iδ) / (1 − r² e^(2iδ))|² of the light, with r = (√ε − 1)/(√ε + 1) and δ = 2π √ε d/λ. The table gives it in %, for the mean permittivity.

| Wavelength (nm) | 50 nm | 200 nm | 1000 nm |
| --- | --- | --- | --- |
| 193 | 8.7 | 0.0 | 0.0 |
| 248 | 47.4 | 7.3 | 0.0 |
| 355 | 63.3 | 69.8 | 63.5 |
| 405 | 64.6 | 99.2 | 84.5 |
| 486 | 68.7 | 68.4 | 99.6 |
| 589 | 74.2 | 76.4 | 67.7 |
| 656 | 77.4 | 90.4 | 84.8 |
| 1064 | 89.0 | 77.6 | 69.1 |
| 1550 | 94.3 | 69.4 | 71.1 |
| 2500 | 97.7 | 77.8 | 69.5 |

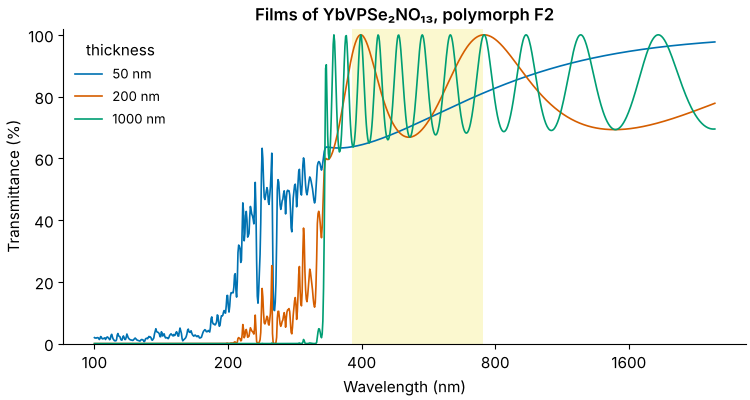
The transmittance of free-standing films of fine grains, with their interference fringes, moved up by 1.22 eV to HSE06's gap. Yellow marks the visible range.

#### Refractive index

Under the gap the principal indices are the roots of the tensor's eigenvalues, and the birefringence is the greatest less the least. The lattice's part, which lowers the index in the infrared, is left out.

| Wavelength (nm) | Least | Middle | Greatest | Mean | Birefringence |
| --- | --- | --- | --- | --- | --- |
| 355 | 1.975 | 2.035 | 2.154 | 2.055 | 0.179 |
| 405 | 1.911 | 1.986 | 2.056 | 1.984 | 0.145 |
| 486 | 1.867 | 1.947 | 1.995 | 1.936 | 0.129 |
| 589 | 1.841 | 1.922 | 1.962 | 1.908 | 0.121 |
| 656 | 1.832 | 1.912 | 1.950 | 1.898 | 0.118 |
| 1064 | 1.809 | 1.889 | 1.922 | 1.873 | 0.113 |
| 1550 | 1.803 | 1.881 | 1.914 | 1.866 | 0.111 |
| 2500 | 1.799 | 1.877 | 1.909 | 1.862 | 0.110 |
| 5000 | 1.797 | 1.876 | 1.907 | 1.860 | 0.110 |

The Abbe number is (n₅₈₉ − 1)/(n₄₈₆ − n₆₅₆) = 0.9082/0.03847 = 24. Infrared phonons and excitons, which are missing, would both lower it.

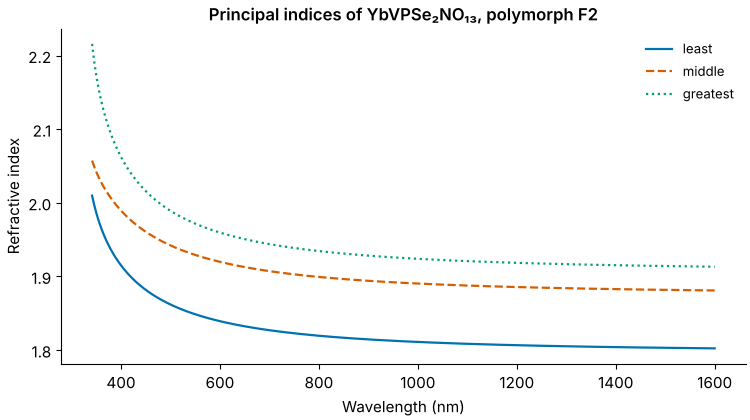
The three principal refractive indices where the crystal doesn't absorb by direct transitions, moved up by 1.22 eV to HSE06's gap. The lattice's part is left out.

Up to 2.80 eV the mean permittivity fits Sellmeier's form n² = 2.3279 + 1.1324 λ²/(λ² − 0.04840), with λ in µm, and misses by 2.7e-04 as a root mean square. From it come the group index, n − λ dn/dλ, and the dispersion of the group velocity, λ³/(2πc²) d²n/dλ². The lattice's part, which turns the dispersion negative in the infrared, is left out.

| Wavelength (nm) | Index | Group index | Dispersion (fs²/mm) |
| --- | --- | --- | --- |
| 486 | 1.937 | 2.127 | 641 |
| 589 | 1.909 | 2.021 | 418 |
| 656 | 1.898 | 1.984 | 342 |
| 1064 | 1.874 | 1.902 | 168 |
| 1550 | 1.866 | 1.879 | 107 |
| 2500 | 1.863 | 1.867 | 64 |

#### As a solar absorber

A film of thickness d with a mirror behind it absorbs the share 1 − exp(−2αd) of each energy in the standard spectrum AM1.5G (ASTM G173, 1000 W/m²), which gives its short-circuit current J. Its dark current is taken as the emission of a perfect absorber with its gap of 3.7091 eV, without spin–orbit coupling, at 300 K: J₀ = 2πq (kT)³ (x² + 2x + 2) exp(−x)/(h³c²) = 2.80e-56 mA/cm², with q the electron's charge and x the gap over kT. So a weak edge lowers the current, and isn't allowed to raise the open-circuit voltage, V = kT ln(J/J₀ + 1)/q. The efficiency is the greatest power on the diode's curve, J × V × the fill factor, over the sunlight's. All the sunlight above the gap would give 0.2 mA/cm² and 0.5%, which is Shockley and Queisser's limit. Defects, reflection and transport are left out.

| Thickness (nm) | J (mA/cm²) | Share of the light above the gap (%) | V (V) | Fill factor | Efficiency (%) |
| --- | --- | --- | --- | --- | --- |
| 50 | 0.03 | 20 | 3.220 | 0.954 | 0.1 |
| 100 | 0.06 | 34 | 3.233 | 0.954 | 0.2 |
| 200 | 0.08 | 49 | 3.243 | 0.954 | 0.3 |
| 500 | 0.11 | 66 | 3.251 | 0.954 | 0.4 |
| 1000 | 0.13 | 74 | 3.253 | 0.954 | 0.4 |
| 2000 | 0.13 | 79 | 3.255 | 0.954 | 0.4 |
| 5000 | 0.14 | 84 | 3.257 | 0.954 | 0.4 |

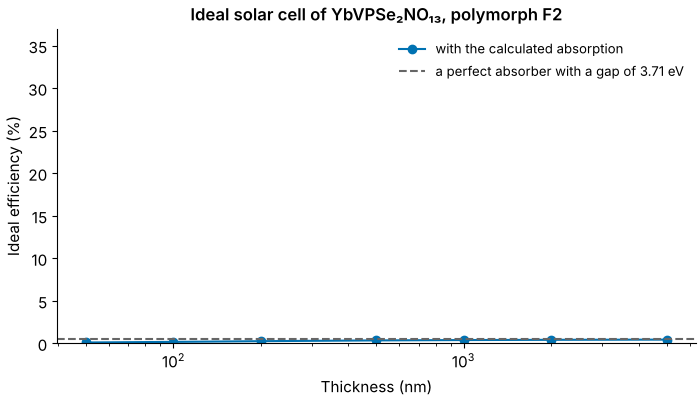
An ideal solar cell's efficiency against the film's thickness, with two passes of the light and a perfect absorber's dark current.

#### Error bars

Each value was found again from the coarser mesh's spectrum, and with the gap raised by its own error bar. Its error bar is the root of the sum of the two changes' squares. That covers the sampling of the Brillouin zone alone. The last column has each value with r²SCAN+rVV10+U's own gap, and so shows how much it hangs on the functional. Neither covers excitons, local fields or the lattice's motion.

|  | Finer mesh | Coarser mesh | Gap raised by its error bar | ± | With no shift |
| --- | --- | --- | --- | --- | --- |
| Mean electronic permittivity after the shift | 3.460 | 3.461 | 3.458 | 0.003 | 3.853 |
| Least principal permittivity | 3.229 | 3.231 | 3.227 | 0.003 | 3.574 |
| Greatest principal permittivity | 3.635 | 3.635 | 3.633 | 0.002 | 4.075 |
| Mean index at 589 nm | 1.9082 | 1.9086 | 1.9074 | 0.0009 | 2.0712 |
| Birefringence at 589 nm without local fields | 0.1209 | 0.1201 | 0.1207 | 0.0008 | 0.1677 |
| Abbe number | 23.6 | 23.6 | 23.7 | 0.1 | – |
| Energy at which absorption first reaches 1 per µm (eV) | 3.769 | 3.778 | 3.779 | 0.013 | 2.564 |
| Absorption 0.5 eV above the least direct gap (1/µm) | 8.69 | 7.96 | 9.07 | 0.82 | 6.35 |
| Absorption 1 eV above the least direct gap (1/µm) | 12.41 | 11.00 | 12.54 | 1.42 | 9.18 |
| Ideal solar efficiency of a 500 nm film (%) | 0.35 | 0.34 | 0.33 | 0.03 | 10.82 |
| Ideal solar efficiency of a 2 µm film (%) | 0.42 | 0.40 | 0.39 | 0.03 | 11.67 |
| Solar limit of a perfect absorber with the same gap (%) | 0.53 | 0.53 | 0.51 | 0.03 | 12.70 |
| Reflectance at 589 nm (%) | 9.75 | 9.76 | 9.74 | 0.01 | 12.16 |

The error bar of HSE06's gaps is the 0.0081 eV between its two meshes, and covers the mesh alone.

#### Limits

The filling of the f shell comes from one start, and other fillings weren't searched here.

The shift rests on HSE06. Another hybrid can give another gap, which the error bars don't cover.

Local fields differ between the axes, so they can change the birefringence by far more than its error bar here. A self-consistent response to a field includes them, and this spectrum doesn't.

Transitions within an open shell (d–d or f–f), which are weak but can set a crystal's colour, aren't described by independent electrons. Nor are the multiplets and the pull of a hole left in such a shell, so an edge that starts on one is rough.



Further known sources of error: the limited number of empty bands; the mesh of k-points or wave vectors.

## Thermoelectric transport in YbVPSe2NO13 (F2)

The bands are VASP's, in r²SCAN, with a Hubbard U where the polymorph has one.

The values are those of state F2-1, which stands for the polymorph. The bands, and any rates of scattering, are those of the calculation of the carriers.

### From the bands alone

The Seebeck coefficient S is the mean entropy that a carrier takes with it, over its charge. It depends on how the time between collisions changes with energy, and not on its size, so with few carriers, all of one kind, the bands nearly settle it. Rigid bands are filled to each doping. Two simple models show how much it hangs on the scattering: one time for all carriers, and a rate in proportion to the density of states, as sound waves give. σ/τ is the conductivity for each second of that one time. A mean S is tr(σS)/tr σ, in which each direction counts by its conductivity, so off-diagonal terms can put it outside the three entries shown. The second model's rate can turn the sign of S, which is that model's doing and no prediction. Where heat excites about as many carriers as the doping gives, electrons and holes cancel in S, which then hangs on the gap and on the ratio of their times.

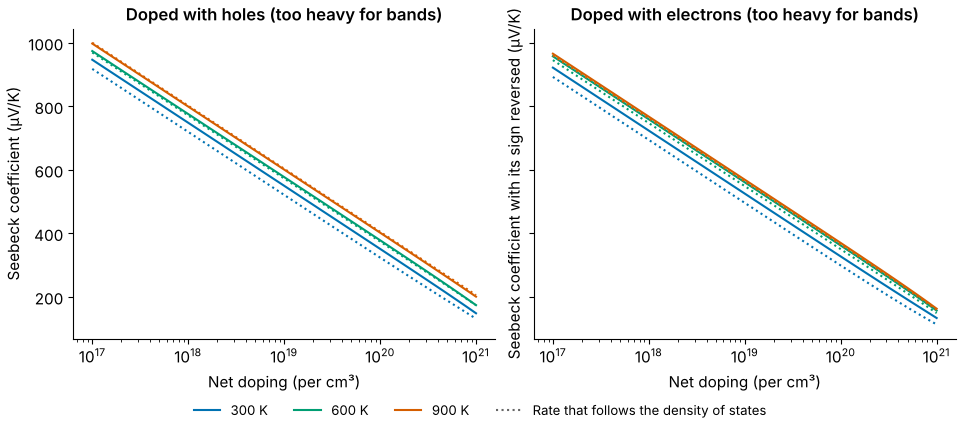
The Seebeck coefficient of YbVPSe2NO13 (F2) from its bands alone, for grains side by side. Solid lines give every carrier the same time between collisions, and dotted ones a rate of scattering in proportion to the density of states. Where the carriers are too heavy for bands, the values are only formal.

With holes, which are too heavy for band transport, so that these are formal values, BoltzTraP2's sums give the following, with S in μV/K:

| T (K) | Net doping per cm³ | Fermi level into the band (eV) | S xx | S yy | S zz | Mean S | Mean S in the second model | σ/τ (S/(m s)) |
| --- | --- | --- | --- | --- | --- | --- | --- | --- |
| 300 | 10¹⁷ | −0.237 | +943 | +956 | +946 | +947 | +918 | 3.33×10¹⁴ |
| 300 | 3×10¹⁷ | −0.209 | +848 | +862 | +851 | +853 | +824 | 9.99×10¹⁴ |
| 300 | 10¹⁸ | −0.178 | +745 | +758 | +747 | +749 | +720 | 3.33×10¹⁵ |
| 300 | 3×10¹⁸ | −0.149 | +650 | +663 | +653 | +654 | +625 | 9.99×10¹⁵ |
| 300 | 10¹⁹ | −0.118 | +546 | +560 | +549 | +550 | +522 | 3.33×10¹⁶ |
| 300 | 3×10¹⁹ | −0.090 | +451 | +465 | +454 | +456 | +427 | 9.95×10¹⁶ |
| 300 | 10²⁰ | −0.058 | +348 | +361 | +350 | +352 | +324 | 3.28×10¹⁷ |
| 300 | 3×10²⁰ | −0.028 | +252 | +267 | +254 | +256 | +231 | 9.57×10¹⁷ |
| 300 | 10²¹ | +0.009 | +145 | +164 | +146 | +149 | +132 | 2.88×10¹⁸ |
| 600 | 10¹⁷ | −0.521 | +976 | +999 | +968 | +975 | +970 | 1.91×10¹⁴ |
| 600 | 3×10¹⁷ | −0.464 | +881 | +905 | +873 | +880 | +875 | 5.74×10¹⁴ |
| 600 | 10¹⁸ | −0.402 | +778 | +801 | +769 | +776 | +772 | 1.91×10¹⁵ |
| 600 | 3×10¹⁸ | −0.345 | +683 | +706 | +675 | +682 | +677 | 5.73×10¹⁵ |
| 600 | 10¹⁹ | −0.283 | +579 | +603 | +571 | +578 | +573 | 1.91×10¹⁶ |
| 600 | 3×10¹⁹ | −0.226 | +484 | +508 | +476 | +483 | +479 | 5.71×10¹⁶ |
| 600 | 10²⁰ | −0.163 | +380 | +404 | +372 | +379 | +375 | 1.89×10¹⁷ |
| 600 | 3×10²⁰ | −0.105 | +285 | +309 | +276 | +283 | +280 | 5.52×10¹⁷ |
| 600 | 10²¹ | −0.036 | +177 | +204 | +166 | +174 | +174 | 1.67×10¹⁸ |
| 900 | 10¹⁷ | −0.815 | +1004 | +1038 | +985 | +998 | +1001 | 1.32×10¹⁴ |
| 900 | 3×10¹⁷ | −0.730 | +910 | +944 | +891 | +904 | +906 | 3.95×10¹⁴ |
| 900 | 10¹⁸ | −0.637 | +806 | +840 | +787 | +800 | +802 | 1.32×10¹⁵ |
| 900 | 3×10¹⁸ | −0.551 | +711 | +745 | +692 | +705 | +708 | 3.95×10¹⁵ |
| 900 | 10¹⁹ | −0.458 | +608 | +642 | +588 | +601 | +604 | 1.32×10¹⁶ |
| 900 | 3×10¹⁹ | −0.372 | +513 | +547 | +494 | +507 | +509 | 3.94×10¹⁶ |
| 900 | 10²⁰ | −0.278 | +409 | +443 | +389 | +403 | +405 | 1.30×10¹⁷ |
| 900 | 3×10²⁰ | −0.191 | +314 | +349 | +294 | +307 | +311 | 3.82×10¹⁷ |
| 900 | 10²¹ | −0.091 | +209 | +246 | +186 | +201 | +206 | 1.18×10¹⁸ |

With four different tenths of the k-points left out of the fit, the mean S at 300 K and 10¹⁹ holes per cm³ is +550.2, +550.2, +550.2 and +550.1.

With electrons, which are too heavy for band transport, so that these are formal values, BoltzTraP2's sums give the following, with S in μV/K:

| T (K) | Net doping per cm³ | Fermi level into the band (eV) | S xx | S yy | S zz | Mean S | Mean S in the second model | σ/τ (S/(m s)) |
| --- | --- | --- | --- | --- | --- | --- | --- | --- |
| 300 | 10¹⁷ | −0.228 | −936 | −890 | −868 | −922 | −893 | 1.86×10¹⁴ |
| 300 | 3×10¹⁷ | −0.199 | −841 | −795 | −773 | −828 | −798 | 5.59×10¹⁴ |
| 300 | 10¹⁸ | −0.168 | −737 | −691 | −670 | −724 | −695 | 1.86×10¹⁵ |
| 300 | 3×10¹⁸ | −0.140 | −643 | −596 | −575 | −629 | −600 | 5.59×10¹⁵ |
| 300 | 10¹⁹ | −0.108 | −539 | −493 | −471 | −526 | −496 | 1.86×10¹⁶ |
| 300 | 3×10¹⁹ | −0.080 | −444 | −398 | −377 | −431 | −402 | 5.56×10¹⁶ |
| 300 | 10²⁰ | −0.047 | −341 | −295 | −274 | −328 | −299 | 1.83×10¹⁷ |
| 300 | 3×10²⁰ | −0.016 | −246 | −201 | −182 | −234 | −208 | 5.33×10¹⁷ |
| 300 | 10²¹ | +0.026 | −143 | −102 | −87 | −134 | −114 | 1.60×10¹⁸ |
| 600 | 10¹⁷ | −0.501 | −964 | −936 | −923 | −958 | −946 | 1.25×10¹⁴ |
| 600 | 3×10¹⁷ | −0.444 | −870 | −841 | −829 | −863 | −851 | 3.75×10¹⁴ |
| 600 | 10¹⁸ | −0.381 | −766 | −738 | −725 | −760 | −748 | 1.25×10¹⁵ |
| 600 | 3×10¹⁸ | −0.325 | −671 | −643 | −630 | −665 | −653 | 3.75×10¹⁵ |
| 600 | 10¹⁹ | −0.262 | −567 | −539 | −526 | −561 | −549 | 1.25×10¹⁶ |
| 600 | 3×10¹⁹ | −0.205 | −473 | −445 | −432 | −466 | −455 | 3.73×10¹⁶ |
| 600 | 10²⁰ | −0.142 | −368 | −340 | −328 | −362 | −351 | 1.23×10¹⁷ |
| 600 | 3×10²⁰ | −0.083 | −272 | −245 | −232 | −266 | −255 | 3.61×10¹⁷ |
| 600 | 10²¹ | −0.011 | −162 | −137 | −125 | −157 | −149 | 1.09×10¹⁸ |
| 900 | 10¹⁷ | −0.784 | −970 | −952 | −922 | −966 | −961 | 9.06×10¹³ |
| 900 | 3×10¹⁷ | −0.699 | −875 | −858 | −846 | −872 | −866 | 2.72×10¹⁴ |
| 900 | 10¹⁸ | −0.606 | −772 | −754 | −745 | −768 | −762 | 9.06×10¹⁴ |
| 900 | 3×10¹⁸ | −0.520 | −677 | −659 | −650 | −673 | −668 | 2.72×10¹⁵ |
| 900 | 10¹⁹ | −0.427 | −573 | −555 | −546 | −569 | −564 | 9.05×10¹⁵ |
| 900 | 3×10¹⁹ | −0.341 | −478 | −460 | −452 | −475 | −469 | 2.71×10¹⁶ |
| 900 | 10²⁰ | −0.247 | −374 | −356 | −347 | −370 | −365 | 8.95×10¹⁶ |
| 900 | 3×10²⁰ | −0.159 | −277 | −260 | −251 | −274 | −269 | 2.62×10¹⁷ |
| 900 | 10²¹ | −0.055 | −166 | −150 | −142 | −163 | −160 | 7.94×10¹⁷ |

With four different tenths of the k-points left out of the fit, the mean S at 300 K and 10¹⁹ electrons per cm³ is −525.6, −525.6, −525.6 and −525.6.

### Limits

The error bar on a Seebeck coefficient from the bands alone is its largest change when a tenth of the k-points is left out of the fit. That covers the sampling alone, and not the functional or the model. Spin–orbit coupling is left out of F2-1, though heavy elements make up much of a band edge in the run that relaxed the cell, so that side's mass is uncertain. U − J is 5.1 eV on Yb f, as fixed by matching HSE06's moment in this compound. The moments were started parallel, which needn't be the lowest order, and the cell ended with 1.0 μB. That state is kept at every temperature. That parts the two spins' edges by 1 meV for holes and 46 meV for electrons. Once heat disorders the moments both spins would count alike, which can double a band's effective density of states and add up to (k/e) ln 2 to the size of its Seebeck coefficient. Spin–orbit coupling is left out, though it's strong in the open f shell of Yb. So the moments are of spin alone, and wherever f states carry the current these values may be off by far more than their error bars. Any open shell's filling is the one in which the run settled, and wasn't compared with others. No power factor is given. Moments that heat has disordered would scatter the carriers and change their bands, which this calculation leaves out. The holes are so heavy that they may hop, and the Seebeck coefficient of a band then doesn't apply. The electrons are so heavy that they may hop, and the Seebeck coefficient of a band then doesn't apply. The bands are taken as rigid, and as they are at 0 K. Whether the crystal can be doped so far, or survives these temperatures, isn't decided here.

Further known sources of error: the electrons' incomplete convergence.
